# Simulated properties of Mn5Co3F26, polymorph S91

The nominal charges in Mn5Co3F26 are Mn +4, Co +2 and F -1. A structure search gave the polymorphs and their orderings their names. “The learned potential” is the interatomic potential of that search. These logs supplement a report on the compound, whose other calculations supply the inputs that aren't derived here.

S85, an ordered state of polymorph S91, as relaxed in r²SCAN+rVV10 with no U, in fractional coordinates:
P1; a 5.024, b 5.304, c 15.373, α 82.8, β 85.3, γ 89.1
Mn 0.501 0.545 0.255
Mn 0.301 0.801 0.452
Mn 0.765 0.420 0.578
Mn 0.061 0.126 0.014
Mn 0.598 0.665 0.778
Co 0.097 0.170 0.772
Co 0.560 0.624 0.015
Co 0.997 0.042 0.259
F 0.314 0.260 0.246
F 0.298 0.498 0.761
F 0.213 0.741 0.227
F 0.422 0.960 0.750
F 0.098 0.549 0.525
F 0.182 0.126 0.899
F 0.945 0.131 0.129
F 0.773 0.222 0.498
F 0.229 0.996 0.531
F 0.768 0.948 0.996
F 0.354 0.300 0.033
F 0.384 0.543 0.373
F 0.609 0.680 0.506
F 0.887 0.426 0.985
F 0.767 0.365 0.808
F 0.746 0.665 0.663
F 0.792 0.354 0.284
F 0.029 0.901 0.387
F 0.943 0.208 0.655
F 0.473 0.669 0.891
F 0.618 0.556 0.140
F 0.502 0.019 0.387
F 0.459 0.311 0.623
F 0.687 0.829 0.256
F 0.890 0.842 0.799
F 0.235 0.826 0.043
Mn has 6 F at 1.70–1.96 Å; Co has 6 F at 1.94–2.03 Å.
By those neighbours, the Mn polyhedra share corners with one another and form isolated groups and chains; no two Co share an anion. All the bonds between cations and anions together form a three-dimensional network.

A calculation below may use another cell or other axes, or relax the structure again.

## Charges and bonding of Mn5Co3F26 in polymorph S91

It is one ordered structure, in space group P1.

Bader's analysis divides space at the surfaces across which the electron density has no gradient, so that each nucleus has a basin. The basins were found in the density of all electrons, rebuilt from the projector-augmented waves, with the weights of Yu and Trinkle in critic2. The smooth valence density was then added up in them, since a grid can't resolve the cusps at the nuclei.

The cell has 34 atoms, and these vectors in Å, which fix the axes x, y and z and all fractional coordinates: a₁ = (5.0236, -0.0053, 0.0320); a₂ = (0.0924, 5.3029, 0.0086); a₃ = (1.1686, 1.8904, 15.2111). The density is that of r²SCAN+rVV10 in VASP at 600 eV, on a 5×5×2 mesh of k-points, and is tabulated on a grid of 90×90×270 points. A Hubbard U − J of 2.7 eV on the d shell of Mn and 3.3 eV on the d shell of Co is added, as calculated in VASP for this composition (for Mn chosen within the range tried to match half of HSE06's gap; for Co chosen within the range tried to match HSE06's moment), and the structure is kept as it was relaxed, without a U and with the relaxation's own spins. The spins are parallel, as in the relaxation, which need not be the lowest order.

```
       N       E                     dE             d eps       ncg     rms          rms(c)
DAV:   1     0.996340261710E+04    0.99634E+04   -0.14040E+05 30600   0.327E+03
DAV:   2     0.249949616925E+04   -0.74639E+04   -0.67419E+04 28850   0.140E+03
DAV:   3     0.151263703479E+03   -0.23482E+04   -0.21883E+04 38940   0.897E+02
DAV:   4    -0.318186817518E+03   -0.46945E+03   -0.41433E+03 40410   0.453E+02
DAV:   5    -0.416334361725E+03   -0.98148E+02   -0.87209E+02 41170   0.307E+02
DAV:   6    -0.436939176341E+03   -0.20605E+02   -0.19474E+02 41480   0.164E+02    0.555E+01
DAV:   7    -0.278970115872E+03    0.15797E+03   -0.18352E+02 38810   0.198E+02    0.366E+01
DAV:   8    -0.271567226528E+03    0.74029E+01   -0.64731E+01 40370   0.129E+02    0.337E+01
DAV:   9    -0.267121898000E+03    0.44453E+01   -0.13536E+01 36590   0.952E+01    0.174E+01
DAV:  10    -0.268031881949E+03   -0.90998E+00   -0.87924E+00 41580   0.449E+01    0.139E+01
DAV:  11    -0.268340369694E+03   -0.30849E+00   -0.14402E+00 39750   0.331E+01    0.103E+01
DAV:  12    -0.269337654417E+03   -0.99728E+00   -0.11600E+00 35560   0.249E+01    0.104E+01
DAV:  13    -0.269726286556E+03   -0.38863E+00   -0.84275E-01 32630   0.418E+01    0.635E+00
DAV:  14    -0.270127041970E+03   -0.40076E+00   -0.20887E+00 38140   0.443E+01    0.286E+00
DAV:  15    -0.270308805402E+03   -0.18176E+00   -0.52917E-01 41340   0.101E+01    0.179E+00
DAV:  16    -0.270368903479E+03   -0.60098E-01   -0.11356E-01 38490   0.954E+00    0.105E+00
DAV:  17    -0.270394825722E+03   -0.25922E-01   -0.45999E-02 39490   0.449E+00    0.771E-01
DAV:  18    -0.270413348550E+03   -0.18523E-01   -0.17129E-02 41000   0.323E+00    0.589E-01
DAV:  19    -0.270423715136E+03   -0.10367E-01   -0.62117E-03 41200   0.172E+00    0.563E-01
DAV:  20    -0.270445791557E+03   -0.22076E-01   -0.11928E-02 39280   0.339E+00    0.489E-01
DAV:  21    -0.270459407486E+03   -0.13616E-01   -0.88053E-03 41300   0.185E+00    0.468E-01
DAV:  22    -0.270490908232E+03   -0.31501E-01   -0.27659E-02 41030   0.481E+00    0.438E-01
DAV:  23    -0.270508040613E+03   -0.17132E-01   -0.20386E-02 40350   0.285E+00    0.392E-01
DAV:  24    -0.270521964567E+03   -0.13924E-01   -0.12373E-02 40300   0.332E+00    0.369E-01
DAV:  25    -0.270536909344E+03   -0.14945E-01   -0.32670E-02 41080   0.488E+00    0.347E-01
DAV:  26    -0.270534318954E+03    0.25904E-02   -0.10463E-02 41300   0.286E+00    0.329E-01
DAV:  27    -0.270540895936E+03   -0.65770E-02   -0.38860E-03 40170   0.185E+00    0.316E-01
DAV:  28    -0.270548379107E+03   -0.74832E-02   -0.62667E-03 40220   0.191E+00    0.251E-01
DAV:  29    -0.270556016454E+03   -0.76373E-02   -0.84003E-03 40590   0.241E+00    0.200E-01
DAV:  30    -0.270563009198E+03   -0.69927E-02   -0.11571E-02 40320   0.281E+00    0.173E-01
DAV:  31    -0.270567914169E+03   -0.49050E-02   -0.86532E-03 40290   0.232E+00    0.153E-01
DAV:  32    -0.270563582114E+03    0.43321E-02   -0.71820E-03 39460   0.268E+00    0.169E-01
DAV:  33    -0.270567471628E+03   -0.38895E-02   -0.24942E-03 36570   0.153E+00    0.165E-01
DAV:  34    -0.270572074076E+03   -0.46024E-02   -0.83900E-03 39060   0.241E+00    0.126E-01
DAV:  35    -0.270573215227E+03   -0.11412E-02   -0.21737E-03 35880   0.474E-01    0.132E-01
DAV:  36    -0.270574534590E+03   -0.13194E-02   -0.10153E-03 31030   0.775E-01    0.113E-01
DAV:  37    -0.270575261616E+03   -0.72703E-03   -0.88217E-04 29690   0.563E-01    0.119E-01
DAV:  38    -0.270577114630E+03   -0.18530E-02   -0.39349E-03 38240   0.166E+00    0.118E-01
DAV:  39    -0.270577968027E+03   -0.85340E-03   -0.36450E-03 36540   0.120E+00    0.155E-01
DAV:  40    -0.270579074530E+03   -0.11065E-02   -0.93497E-04 30540   0.653E-01    0.131E-01
DAV:  41    -0.270578049536E+03    0.10250E-02   -0.33993E-04 28640   0.535E-01    0.185E-01
DAV:  42    -0.270579453959E+03   -0.14044E-02   -0.23825E-03 36030   0.129E+00    0.166E-01
DAV:  43    -0.270580093810E+03   -0.63985E-03   -0.10456E-03 29730   0.537E-01    0.158E-01
DAV:  44    -0.270579905085E+03    0.18872E-03   -0.16200E-03 34440   0.938E-01    0.203E-01
DAV:  45    -0.270580230788E+03   -0.32570E-03   -0.64931E-04 28800   0.328E-01    0.203E-01
DAV:  46    -0.270580068138E+03    0.16265E-03   -0.11664E-04 22360   0.282E-01    0.203E-01
DAV:  47    -0.270580531431E+03   -0.46329E-03   -0.64080E-04 28280   0.688E-01    0.202E-01
DAV:  48    -0.270580427580E+03    0.10385E-03   -0.10794E-04 21380   0.266E-01    0.201E-01
DAV:  49    -0.270579031999E+03    0.13956E-02   -0.18654E-03 33730   0.110E+00    0.221E-01
DAV:  50    -0.270580731580E+03   -0.16996E-02   -0.47037E-03 35920   0.187E+00    0.196E-01
DAV:  51    -0.270582663884E+03   -0.19323E-02   -0.68615E-03 39130   0.177E+00    0.107E-01
DAV:  52    -0.270583490407E+03   -0.82652E-03   -0.34177E-03 37580   0.110E+00    0.825E-02
DAV:  53    -0.270583875843E+03   -0.38544E-03   -0.84885E-04 31140   0.574E-01    0.664E-02
DAV:  54    -0.270583781156E+03    0.94686E-04   -0.26838E-04 26640   0.433E-01    0.836E-02
DAV:  55    -0.270583818418E+03   -0.37262E-04   -0.11971E-04 21940   0.281E-01    0.843E-02
DAV:  56    -0.270584024872E+03   -0.20645E-03   -0.71126E-04 27920   0.631E-01    0.604E-02
DAV:  57    -0.270584206903E+03   -0.18203E-03   -0.26384E-04 26180   0.207E-01    0.391E-02
DAV:  58    -0.270584226922E+03   -0.20019E-04   -0.93467E-05 21080   0.195E-01    0.350E-02
DAV:  59    -0.270584225317E+03    0.16055E-05   -0.65135E-05 21240   0.172E-01
   1 F= -.27058423E+03 E0= -.27058423E+03  d E =-.199611E-61  mag=    23.9998
```

This is critic2's table, with the atoms in order of atomic number. Volumes are in bohr³, each of 0.14818 Å³. The last column has the valence electrons in each basin, and the columns cp, ncp and mult, which label the sites, aren't used. Nor are Pop and Lap, the sums of the whole density and its Laplacian, which the cusps spoil.

```
* Integrated atomic properties
# Integrable properties 1 to 4
# Id   cp   ncp   Name  Z   mult     Volume            Pop             Lap          electrons
  1    1    1      F    9   --   8.96336899E+01  9.61372551E+00  6.03885366E-02  7.65728136E+00
  2    2    2      F    9   --   8.90495967E+01  9.63469281E+00 -1.13916144E-01  7.65234121E+00
  3    3    3      F    9   --   9.07891790E+01  9.66406700E+00 -4.69683406E-01  7.65279639E+00
  4    4    4      F    9   --   8.82531317E+01  9.61350430E+00 -9.52624782E-02  7.64125974E+00
  5    5    5      F    9   --   8.68715784E+01  9.64198941E+00 -1.59572779E-01  7.66416947E+00
  6    6    6      F    9   --   9.10078352E+01  9.63434136E+00  5.41455301E-02  7.65552124E+00
  7    7    7      F    9   --   9.35915763E+01  9.68681496E+00  5.69846997E-01  7.65497144E+00
  8    8    8      F    9   --   9.90439890E+01  9.48238839E+00 -7.20318054E-02  7.50746933E+00
  9    9    9      F    9   --   1.00232204E+02  9.47624221E+00  6.54995471E-01  7.50772908E+00
  10   10   10     F    9   --   9.39621033E+01  9.69075476E+00 -5.52535396E-02  7.66250882E+00
  11   11   11     F    9   --   9.30012777E+01  9.78398032E+00  2.13383248E-02  7.65661767E+00
  12   12   12     F    9   --   9.17733121E+01  9.62181869E+00  1.12690725E+00  7.64563310E+00
  13   13   13     F    9   --   8.39828266E+01  9.63568986E+00  7.29351159E-01  7.63704172E+00
  14   14   14     F    9   --   9.17371472E+01  9.66163411E+00 -6.42973212E-02  7.65753368E+00
  15   15   15     F    9   --   8.94552812E+01  9.76113852E+00  4.30863156E-01  7.65311897E+00
  16   16   16     F    9   --   9.35280190E+01  9.73741367E+00 -4.91293380E-01  7.64884177E+00
  17   17   17     F    9   --   9.23677246E+01  9.63324032E+00  3.46891901E-01  7.64525929E+00
  18   18   18     F    9   --   9.03282656E+01  9.61474460E+00 -2.52316010E-01  7.63746189E+00
  19   19   19     F    9   --   8.54118781E+01  9.65134906E+00 -1.30197912E-02  7.64128328E+00
  20   20   20     F    9   --   8.87932729E+01  9.61560561E+00  4.97709029E-02  7.63729416E+00
  21   21   21     F    9   --   9.11662798E+01  9.65107502E+00 -9.56054289E-02  7.64227423E+00
  22   22   22     F    9   --   8.11687147E+01  9.51285246E+00 -9.63513459E-03  7.53608093E+00
  23   23   23     F    9   --   8.54937626E+01  9.53712662E+00 -2.19490387E-02  7.54394409E+00
  24   24   24     F    9   --   8.25090355E+01  9.64581116E+00  3.41436485E-02  7.64567842E+00
  25   25   25     F    9   --   9.12989399E+01  9.67740769E+00  7.30585619E-03  7.65246883E+00
  26   26   26     F    9   --   9.20665652E+01  9.63462660E+00 -9.69346634E-02  7.65532191E+00
  27   27   27     Mn   25  --   4.21312953E+01  2.48007538E+01 -6.72427942E-01  1.27027924E+01
  28   28   28     Mn   25  --   4.27642603E+01  2.68551159E+01 -1.85896659E+00  1.27296797E+01
  29   29   29     Mn   25  --   4.27101353E+01  2.37211580E+01  5.65307312E-01  1.27262638E+01
  30   30   30     Mn   25  --   4.22569552E+01  2.20725788E+01 -2.60180057E-01  1.27024915E+01
  31   31   31     Mn   25  --   4.23595752E+01  2.48912577E+01  2.93851217E-01  1.27037432E+01
  32   32   32     Co   27  --   5.89165779E+01  2.43522572E+01  1.24395988E-02  1.53491667E+01
  33   33   33     Co   27  --   5.70842525E+01  2.53974706E+01  3.61582115E-01  1.53471511E+01
  34   34   34     Co   27  --   5.80025316E+01  2.55540745E+01 -5.16783471E-01  1.53468116E+01
------------------------------------------------------------------------------------------------
  Sum                            2.73274277E+03  4.48158702E+02 -1.79112281E-12  3.08000002E+02
```

critic2 took 5.2 s, reading the grids included, with 16 threads (Intel(R) Xeon(R) Processor).

The basins hold 308.000 of the cell's 308 valence electrons, and fill 404.95 of its 404.95 Å³. An atom's charge is the valence count that the calculation gives it, less the electrons N in its basin. Its radius is that of a sphere of the basin's volume.

The moments are sums of VASP's spin density in soft-edged spheres round the atoms, as large as can be without overlapping (radii Mn 0.77 Å, Co 0.88 Å). They miss the spin between the spheres, so they can lie below VASP's projected moments.

| Site | Atoms | Fractional position | Valence | N | Charge (e) | Volume (Å³) | Radius (Å) | Moment in a sphere (μB) |
| --- | --- | --- | --- | --- | --- | --- | --- | --- |
| Mn1 | 1 | 0.501 0.545 0.255 | 15 | 12.703 | +2.297 | 6.24 | 1.14 | +2.53 |
| Mn2 | 1 | 0.301 0.801 0.452 | 15 | 12.730 | +2.270 | 6.34 | 1.15 | +2.42 |
| Mn3 | 1 | 0.765 0.420 0.578 | 15 | 12.726 | +2.274 | 6.33 | 1.15 | +2.42 |
| Mn4 | 1 | 0.061 0.126 0.014 | 15 | 12.703 | +2.297 | 6.26 | 1.14 | +2.53 |
| Mn5 | 1 | 0.598 0.665 0.778 | 15 | 12.704 | +2.296 | 6.28 | 1.14 | +2.52 |
| Co1 | 1 | 0.097 0.170 0.772 | 17 | 15.349 | +1.651 | 8.73 | 1.28 | +2.61 |
| Co2 | 1 | 0.560 0.624 0.015 | 17 | 15.347 | +1.653 | 8.46 | 1.26 | +2.59 |
| Co3 | 1 | 0.997 0.042 0.259 | 17 | 15.347 | +1.653 | 8.60 | 1.27 | +2.60 |
| F1 | 1 | 0.314 0.260 0.246 | 7 | 7.657 | -0.657 | 13.28 | 1.47 | +0.03 |
| F2 | 1 | 0.298 0.498 0.761 | 7 | 7.652 | -0.652 | 13.20 | 1.47 | +0.03 |
| F3 | 1 | 0.213 0.741 0.227 | 7 | 7.653 | -0.653 | 13.45 | 1.48 | +0.03 |
| F4 | 1 | 0.422 0.960 0.750 | 7 | 7.641 | -0.641 | 13.08 | 1.46 | +0.03 |
| F5 | 1 | 0.098 0.549 0.525 | 7 | 7.664 | -0.664 | 12.87 | 1.45 | +0.02 |
| F6 | 1 | 0.182 0.126 0.899 | 7 | 7.655 | -0.655 | 13.49 | 1.48 | +0.03 |
| F7 | 1 | 0.945 0.131 0.129 | 7 | 7.655 | -0.655 | 13.87 | 1.49 | +0.03 |
| F8 | 1 | 0.773 0.222 0.498 | 7 | 7.508 | -0.508 | 14.68 | 1.52 | +0.04 |
| F9 | 1 | 0.229 0.996 0.531 | 7 | 7.508 | -0.508 | 14.85 | 1.52 | +0.04 |
| F10 | 1 | 0.768 0.948 0.996 | 7 | 7.662 | -0.662 | 13.92 | 1.49 | +0.03 |
| F11 | 1 | 0.354 0.300 0.033 | 7 | 7.657 | -0.657 | 13.78 | 1.49 | +0.03 |
| F12 | 1 | 0.384 0.543 0.373 | 7 | 7.646 | -0.646 | 13.60 | 1.48 | +0.01 |
| F13 | 1 | 0.609 0.680 0.506 | 7 | 7.637 | -0.637 | 12.44 | 1.44 | +0.01 |
| F14 | 1 | 0.887 0.426 0.985 | 7 | 7.657 | -0.657 | 13.59 | 1.48 | +0.02 |
| F15 | 1 | 0.767 0.365 0.808 | 7 | 7.653 | -0.653 | 13.26 | 1.47 | +0.03 |
| F16 | 1 | 0.746 0.665 0.663 | 7 | 7.649 | -0.649 | 13.86 | 1.49 | +0.01 |
| F17 | 1 | 0.792 0.354 0.284 | 7 | 7.645 | -0.645 | 13.69 | 1.48 | +0.03 |
| F18 | 1 | 0.029 0.901 0.387 | 7 | 7.638 | -0.638 | 13.39 | 1.47 | +0.03 |
| F19 | 1 | 0.943 0.208 0.655 | 7 | 7.641 | -0.641 | 12.66 | 1.45 | +0.03 |
| F20 | 1 | 0.473 0.669 0.891 | 7 | 7.637 | -0.637 | 13.16 | 1.46 | +0.02 |
| F21 | 1 | 0.618 0.556 0.140 | 7 | 7.642 | -0.642 | 13.51 | 1.48 | +0.02 |
| F22 | 1 | 0.502 0.019 0.387 | 7 | 7.536 | -0.536 | 12.03 | 1.42 | +0.04 |
| F23 | 1 | 0.459 0.311 0.623 | 7 | 7.544 | -0.544 | 12.67 | 1.45 | +0.04 |
| F24 | 1 | 0.687 0.829 0.256 | 7 | 7.646 | -0.646 | 12.23 | 1.43 | +0.03 |
| F25 | 1 | 0.890 0.842 0.799 | 7 | 7.652 | -0.652 | 13.53 | 1.48 | +0.03 |
| F26 | 1 | 0.235 0.826 0.043 | 7 | 7.655 | -0.655 | 13.64 | 1.48 | +0.02 |

For an error bar the charges were found again in r²SCAN+U with lighter settings: 500 eV, a 2×2×1 mesh, a grid of 72×80×216 points and no rVV10.

```
* Integrated atomic properties
# Integrable properties 1 to 4
# Id   cp   ncp   Name  Z   mult     Volume            Pop             Lap          electrons
  1    1    1      F    9   --   8.94236912E+01  9.64300674E+00  2.20153860E-02  7.65342568E+00
  2    2    2      F    9   --   8.93046994E+01  9.57845692E+00 -8.32369593E-02  7.65152755E+00
  3    3    3      F    9   --   9.09637020E+01  9.63932708E+00 -1.02954783E-01  7.65466483E+00
  4    4    4      F    9   --   8.83832628E+01  9.63991791E+00  1.76807692E-02  7.64101927E+00
  5    5    5      F    9   --   8.66813476E+01  9.67430428E+00  8.41754515E-02  7.66285596E+00
  6    6    6      F    9   --   9.06393494E+01  9.71157172E+00 -5.77266156E-02  7.65256246E+00
  7    7    7      F    9   --   9.35184323E+01  9.67582849E+00 -4.39973230E-02  7.65316846E+00
  8    8    8      F    9   --   9.91306686E+01  9.43817859E+00  7.03721503E-02  7.50523813E+00
  9    9    9      F    9   --   1.00164477E+02  9.42127321E+00 -1.56113401E-01  7.50536304E+00
  10   10   10     F    9   --   9.36507372E+01  9.72213150E+00  3.08319281E-01  7.65838999E+00
  11   11   11     F    9   --   9.28108152E+01  9.64813593E+00 -2.52985482E-01  7.65219754E+00
  12   12   12     F    9   --   9.19955760E+01  9.55484393E+00 -7.39053793E-01  7.64424454E+00
  13   13   13     F    9   --   8.38206365E+01  9.59828984E+00  1.35882830E-01  7.63479031E+00
  14   14   14     F    9   --   9.18225958E+01  9.78657856E+00 -1.67990792E-01  7.65894287E+00
  15   15   15     F    9   --   8.95046796E+01  9.60545142E+00 -1.58569241E-01  7.65289728E+00
  16   16   16     F    9   --   9.36743885E+01  9.64390302E+00 -2.81226167E-01  7.64691955E+00
  17   17   17     F    9   --   9.30817197E+01  9.63895719E+00 -6.33827104E-02  7.64696392E+00
  18   18   18     F    9   --   8.96776045E+01  9.62478353E+00  5.40110960E-01  7.63470178E+00
  19   19   19     F    9   --   8.52554281E+01  9.58893078E+00  2.64040589E-02  7.63908944E+00
  20   20   20     F    9   --   8.84507814E+01  9.57750641E+00 -9.32374017E-01  7.63362133E+00
  21   21   21     F    9   --   9.09443686E+01  9.56180117E+00  4.06024968E-02  7.64014863E+00
  22   22   22     F    9   --   8.09884539E+01  9.48852769E+00 -9.80363837E-02  7.52961283E+00
  23   23   23     F    9   --   8.51556846E+01  9.57611205E+00 -3.72344558E-02  7.53984274E+00
  24   24   24     F    9   --   8.22938787E+01  9.55458919E+00 -3.05750828E-02  7.64215428E+00
  25   25   25     F    9   --   9.12839005E+01  9.60914318E+00 -1.39407590E-02  7.65093763E+00
  26   26   26     F    9   --   9.23322229E+01  9.74149448E+00  4.02111824E-01  7.65666285E+00
  27   27   27     Mn   25  --   4.21846643E+01  2.28061831E+01  7.47649781E-01  1.27097651E+01
  28   28   28     Mn   25  --   4.28316767E+01  2.20757393E+01  1.93853315E-02  1.27384173E+01
  29   29   29     Mn   25  --   4.27816551E+01  2.23678135E+01  1.12348613E-01  1.27351289E+01
  30   30   30     Mn   25  --   4.23211047E+01  2.28208272E+01  6.03501546E-01  1.27096342E+01
  31   31   31     Mn   25  --   4.24022678E+01  2.44894559E+01  9.29394538E-01  1.27104030E+01
  32   32   32     Co   27  --   5.90343477E+01  2.47785628E+01 -3.04376167E-01  1.53491706E+01
  33   33   33     Co   27  --   5.75418917E+01  2.55513445E+01 -1.16285445E-01  1.53543948E+01
  34   34   34     Co   27  --   5.81785329E+01  2.49785867E+01 -4.57908564E-01  1.53505363E+01
  35    --   --    ??   --  --   1.94162140E-01  2.30762657E-04  3.73354133E-02  2.30802731E-04
  36    --   --    ??   --  --   3.19364064E-01  3.75350055E-04  6.77710286E-04  3.75484683E-04
------------------------------------------------------------------------------------------------
  Sum                            2.73274277E+03  4.39812164E+02 -2.25958770E-12  3.07999999E+02
```

critic2 took 3.3 s, reading the grids included, with 16 threads (AMD EPYC).

The error bar is the size of the change in each element's mean. It covers the settings, but neither the functional nor the choice of how to divide space.

| Element | First run (e) | Lighter settings (e) | ± |
| --- | --- | --- | --- |
| Mn | +2.287 | +2.279 | 0.008 |
| Co | +1.652 | +1.649 | 0.004 |
| F | -0.630 | -0.629 | 0.002 |

Hirshfeld's rule divides space otherwise. It shares the density at each point among the atoms in proportion to their free, neutral densities, and usually gives smaller charges. Here it was applied to the smooth valence density of the first run.

```
* Integrated atomic properties
# Integrable properties 1 to 4
# Id   cp   ncp   Name  Z   mult     Volume            Pop             Lap          electrons
  1    1    1      F    9   --   6.16966613E+01  9.11482643E+00 -2.00532046E+00  7.16152310E+00
  2    2    2      F    9   --   6.19099444E+01  9.14384981E+00 -1.97658981E+00  7.16444550E+00
  3    3    3      F    9   --   6.28385418E+01  9.17156826E+00 -1.98590272E+00  7.16325013E+00
  4    4    4      F    9   --   6.19684359E+01  9.12712014E+00 -1.96367028E+00  7.15795962E+00
  5    5    5      F    9   --   6.10893499E+01  9.13635783E+00 -2.05697058E+00  7.16153774E+00
  6    6    6      F    9   --   6.35414667E+01  9.14549735E+00 -1.98071427E+00  7.16955732E+00
  7    7    7      F    9   --   6.42519270E+01  9.20033483E+00 -1.97675700E+00  7.17135402E+00
  8    8    8      F    9   --   7.43383288E+01  9.13253280E+00 -1.36470408E+00  7.16077003E+00
  9    9    9      F    9   --   7.46502671E+01  9.12598352E+00 -1.35945471E+00  7.16064765E+00
  10   10   10     F    9   --   6.41937399E+01  9.19322033E+00 -2.00704744E+00  7.16788499E+00
  11   11   11     F    9   --   6.37077830E+01  9.29041746E+00 -1.99961925E+00  7.16603962E+00
  12   12   12     F    9   --   6.39817341E+01  9.12041761E+00 -2.03307690E+00  7.14710584E+00
  13   13   13     F    9   --   5.99642145E+01  9.13301695E+00 -2.05087906E+00  7.13763569E+00
  14   14   14     F    9   --   6.36800201E+01  9.16640404E+00 -2.00177784E+00  7.16524061E+00
  15   15   15     F    9   --   6.27716159E+01  9.26760237E+00 -2.00244523E+00  7.16253394E+00
  16   16   16     F    9   --   6.49311003E+01  9.23397638E+00 -2.05019653E+00  7.14825616E+00
  17   17   17     F    9   --   6.42565696E+01  9.14478062E+00 -1.96337179E+00  7.15978578E+00
  18   18   18     F    9   --   6.27962738E+01  9.12668794E+00 -1.94713343E+00  7.15239005E+00
  19   19   19     F    9   --   6.12963473E+01  9.16361908E+00 -1.96472542E+00  7.15656961E+00
  20   20   20     F    9   --   6.23024056E+01  9.12489623E+00 -1.98305219E+00  7.14983522E+00
  21   21   21     F    9   --   6.29174424E+01  9.15934139E+00 -1.98975136E+00  7.15376718E+00
  22   22   22     F    9   --   6.35709490E+01  9.14498725E+00 -1.47015828E+00  7.17133062E+00
  23   23   23     F    9   --   6.50487135E+01  9.15990477E+00 -1.50980799E+00  7.16985079E+00
  24   24   24     F    9   --   5.85120464E+01  9.15283833E+00 -1.98951755E+00  7.15613129E+00
  25   25   25     F    9   --   6.35738845E+01  9.18830229E+00 -1.97499442E+00  7.16622758E+00
  26   26   26     F    9   --   6.35718076E+01  9.14203403E+00 -1.98989288E+00  7.16568428E+00
  27   27   27     Mn   25  --   1.32844932E+02  2.65204387E+01  6.81533306E+00  1.44104039E+01
  28   28   28     Mn   25  --   1.35759130E+02  2.85599777E+01  6.74326906E+00  1.44219171E+01
  29   29   29     Mn   25  --   1.35722090E+02  2.54287591E+01  6.80107644E+00  1.44212450E+01
  30   30   30     Mn   25  --   1.36510453E+02  2.38023020E+01  6.85027903E+00  1.44203896E+01
  31   31   31     Mn   25  --   1.32400157E+02  2.66114584E+01  6.80301497E+00  1.44120501E+01
  32   32   32     Co   27  --   1.32621604E+02  2.55856131E+01  5.19837976E+00  1.65768724E+01
  33   33   33     Co   27  --   1.36033354E+02  2.66463872E+01  5.19313847E+00  1.65898320E+01
  34   34   34     Co   27  --   1.33489480E+02  2.67932474E+01  5.19304071E+00  1.65799777E+01
------------------------------------------------------------------------------------------------
  Sum                            2.73274277E+03  4.48158702E+02  4.34238423E-10  3.08000002E+02
```

critic2 took 8.6 s, reading the grids included, with 16 threads (Intel(R) Xeon(R) Processor).

| Element | Valence | Mean N | Hirshfeld charge (e) | Bader charge (e) |
| --- | --- | --- | --- | --- |
| Mn | 15 | 14.417 | +0.583 | +2.287 |
| Co | 17 | 16.582 | +0.418 | +1.652 |
| F | 7 | 7.160 | -0.160 | -0.630 |

The nominal charges are oxidation states that were assumed with the composition, and not calculated, so they need not be this structure's. Against them the mean Bader charges are Mn +2.29 for +4 (57%), Co +1.65 for +2 (83%) and F -0.63 for -1 (63%).

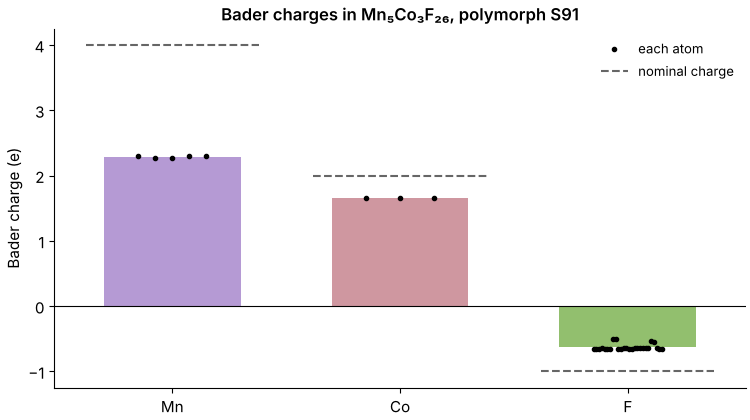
The Bader charge of each atom (dots) and each element's mean (bars), with the assumed nominal charges (dashed).

Neighbours are pairs with no third atom in the sphere that they span, and within 1.2 times either atom's nearest distance, with each distance scaled by the two covalent radii. A contact with under a fifth of the density of the densest one between the same elements is left out, as is one whose line dips twice. Along each pair's straight line the density of all electrons was interpolated, and its least value found. That lies close to the bond critical point of an unbent bond. It is low where closed shells touch, and higher where electrons are shared. Its place divides the distance into two radii.

| Pair | Distance (Å) | In the cell | Least density (e/Å³) | First radius (Å) | Second radius (Å) |
| --- | --- | --- | --- | --- | --- |
| Mn2–F9 | 1.703 | 1 | 1.206 | 0.85 | 0.85 |
| Mn3–F8 | 1.705 | 1 | 1.201 | 0.85 | 0.85 |
| Mn2–F22 | 1.712 | 1 | 1.167 | 0.86 | 0.86 |
| Mn3–F23 | 1.712 | 1 | 1.162 | 0.86 | 0.86 |
| Mn1–F24 | 1.794 | 1 | 0.880 | 0.90 | 0.90 |
| Mn2–F18 | 1.800 | 1 | 0.874 | 0.90 | 0.90 |
| Mn5–F20 | 1.801 | 1 | 0.870 | 0.90 | 0.90 |
| Mn1–F21 | 1.806 | 1 | 0.856 | 0.90 | 0.90 |
| Mn5–F4 | 1.806 | 1 | 0.859 | 0.90 | 0.90 |
| Mn3–F19 | 1.808 | 1 | 0.848 | 0.89 | 0.92 |
| Mn1–F1 | 1.812 | 1 | 0.836 | 0.91 | 0.91 |
| Mn4–F11 | 1.814 | 1 | 0.838 | 0.91 | 0.91 |
| Mn4–F7 | 1.815 | 1 | 0.834 | 0.91 | 0.91 |
| Mn5–F15 | 1.815 | 1 | 0.840 | 0.91 | 0.91 |
| Mn1–F3 | 1.817 | 1 | 0.837 | 0.91 | 0.91 |
| Mn4–F6 | 1.817 | 1 | 0.830 | 0.91 | 0.91 |
| Mn1–F17 | 1.819 | 1 | 0.832 | 0.91 | 0.91 |
| Mn5–F2 | 1.819 | 1 | 0.828 | 0.91 | 0.91 |
| Mn4–F10 | 1.822 | 1 | 0.818 | 0.91 | 0.91 |
| Mn5–F25 | 1.822 | 1 | 0.825 | 0.91 | 0.91 |
| Mn4–F26 | 1.824 | 1 | 0.816 | 0.89 | 0.93 |
| Mn4–F14 | 1.828 | 1 | 0.806 | 0.90 | 0.93 |
| Mn1–F12 | 1.858 | 1 | 0.727 | 0.91 | 0.95 |
| Mn3–F13 | 1.860 | 1 | 0.702 | 0.91 | 0.95 |
| Mn5–F16 | 1.864 | 1 | 0.714 | 0.91 | 0.95 |
| Mn2–F13 | 1.881 | 1 | 0.654 | 0.92 | 0.96 |
| Mn2–F5 | 1.886 | 1 | 0.651 | 0.92 | 0.96 |
| Mn3–F5 | 1.900 | 1 | 0.621 | 0.93 | 0.97 |
| Mn3–F16 | 1.959 | 1 | 0.532 | 0.96 | 1.00 |
| Mn2–F12 | 1.961 | 1 | 0.527 | 0.96 | 1.00 |
| Co3–F24 | 1.942 | 1 | 0.516 | 0.95 | 0.99 |
| Co2–F21 | 1.960 | 1 | 0.494 | 0.96 | 1.00 |
| Co2–F20 | 1.964 | 1 | 0.486 | 0.96 | 1.00 |
| Co3–F1 | 1.968 | 1 | 0.487 | 0.96 | 1.00 |
| Co2–F14 | 1.985 | 1 | 0.469 | 0.97 | 1.01 |
| Co2–F26 | 1.987 | 1 | 0.464 | 0.97 | 1.01 |
| Co3–F17 | 1.993 | 1 | 0.455 | 0.98 | 1.02 |
| Co1–F4 | 1.995 | 1 | 0.450 | 0.98 | 1.02 |
| Co2–F11 | 1.998 | 1 | 0.452 | 0.98 | 1.02 |
| Co2–F10 | 2.002 | 1 | 0.448 | 0.98 | 1.02 |
| Co1–F19 | 2.003 | 1 | 0.439 | 0.98 | 1.02 |
| Co1–F2 | 2.005 | 1 | 0.438 | 0.98 | 1.02 |
| Co3–F3 | 2.009 | 1 | 0.438 | 0.98 | 1.02 |
| Co1–F15 | 2.014 | 1 | 0.434 | 0.99 | 1.03 |
| Co1–F25 | 2.021 | 1 | 0.425 | 0.99 | 1.03 |
| Co1–F6 | 2.023 | 1 | 0.422 | 0.99 | 1.03 |
| Co3–F18 | 2.027 | 1 | 0.423 | 0.99 | 1.03 |
| Co3–F7 | 2.032 | 1 | 0.409 | 1.00 | 1.04 |

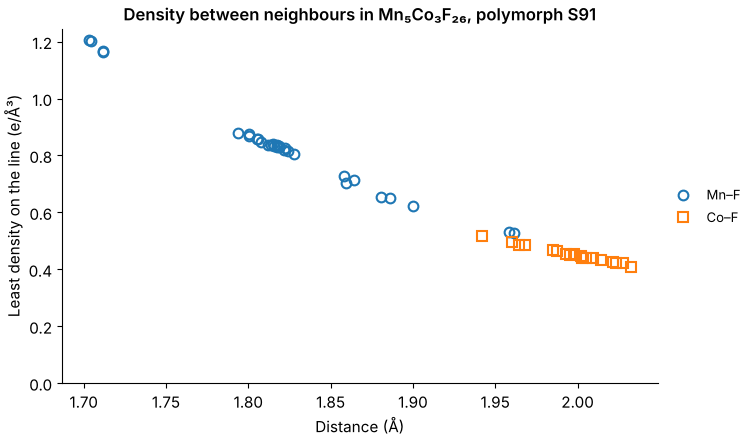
The least electron density on the straight line between each pair of neighbours, against their distance.

This is the density in e/Å³ along the densest contact of each pair of elements, against the share of the way from the first atom to the second.

| Share | Mn–F, 1.70 Å | Co–F, 1.94 Å |
| --- | --- | --- |
| 0.15 | 23.4 | 28.2 |
| 0.20 | 16.1 | 16.6 |
| 0.25 | 10.4 | 8.04 |
| 0.30 | 5.96 | 3.68 |
| 0.35 | 3.3 | 1.73 |
| 0.40 | 1.96 | 0.902 |
| 0.45 | 1.37 | 0.583 |
| 0.50 | 1.21 | 0.516 |
| 0.55 | 1.33 | 0.61 |
| 0.60 | 1.7 | 0.873 |
| 0.65 | 2.36 | 1.38 |
| 0.70 | 3.43 | 2.25 |
| 0.75 | 5.08 | 3.74 |
| 0.80 | 7.38 | 6.13 |
| 0.85 | 10.3 | 9.46 |

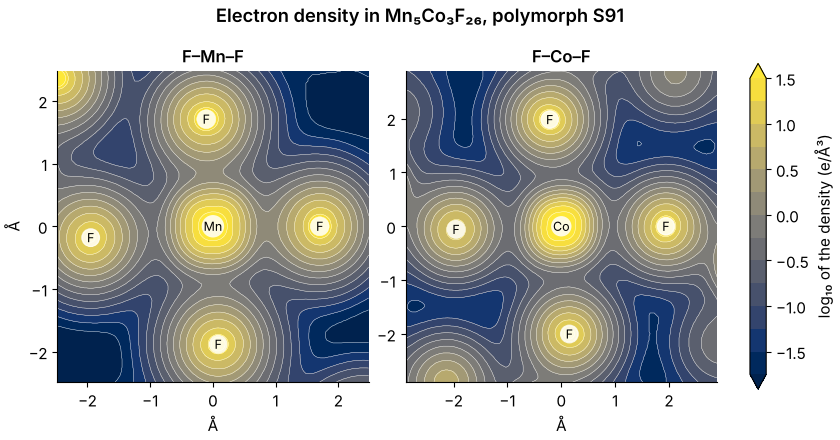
The density of all electrons in planes through F–Mn–F and F–Co–F, with contours a quarter of a decade apart. Atoms within 0.35 Å of a plane are labelled.

The electron localisation function, ELF, is near 1 where electrons pair, 0.5 in a uniform gas, and near 0 between closed shells. It was found from the smooth valence orbitals, as the mean of the two spins', on a grid of 30×32×96 points, so it is only qualitative near a nucleus, and means nothing inside the cores. These are its values along the same lines.

| Share | Mn–F | Co–F |
| --- | --- | --- |
| 0.25 | 0.65 | 0.51 |
| 0.30 | 0.57 | 0.35 |
| 0.35 | 0.43 | 0.21 |
| 0.40 | 0.28 | 0.12 |
| 0.45 | 0.19 | 0.07 |
| 0.50 | 0.24 | 0.10 |
| 0.55 | 0.44 | 0.28 |
| 0.60 | 0.66 | 0.55 |
| 0.65 | 0.77 | 0.75 |
| 0.70 | 0.78 | 0.81 |
| 0.75 | 0.73 | 0.81 |

| Pair | Mean ELF where the density is least |
| --- | --- |
| Mn–F | 0.17 |
| Co–F | 0.08 |

Its maxima above 0.6 that lie over 0.45 Å from every nucleus mark bonding pairs, lone pairs, or the closed outer shell of an anion or a cation. One this close to a heavy atom can lie inside its core. In a void with almost no density the function is unreliable. Those over 0.5 Å beyond the nearest atom's covalent radius aren't listed. This is the highest beside each site.

| Nearest site | ELF | Fractional position | Distance (Å) | Next nearest | Its distance (Å) |
| --- | --- | --- | --- | --- | --- |
| F16 | 0.86 | 0.700 0.750 0.646 | 0.55 | Mn5 | 2.05 |
| F12 | 0.86 | 0.433 0.469 0.396 | 0.57 | Mn2 | 2.13 |
| F18 | 0.86 | 0.933 0.906 0.406 | 0.55 | Mn2 | 2.08 |
| F9 | 0.86 | 0.267 0.094 0.521 | 0.55 | Mn2 | 1.98 |
| F4 | 0.86 | 0.500 0.031 0.740 | 0.55 | Mn5 | 2.02 |
| F19 | 0.86 | 0.967 0.125 0.635 | 0.57 | Mn3 | 2.00 |
| F8 | 0.86 | 0.867 0.250 0.479 | 0.55 | Mn3 | 1.89 |
| F13 | 0.86 | 0.700 0.719 0.490 | 0.53 | Mn3 | 1.99 |
| F20 | 0.86 | 0.400 0.750 0.885 | 0.57 | Mn5 | 1.95 |
| F11 | 0.86 | 0.400 0.250 0.062 | 0.56 | Mn4 | 2.06 |
| F25 | 0.86 | 0.967 0.781 0.812 | 0.54 | Mn5 | 2.09 |
| F2 | 0.86 | 0.233 0.562 0.740 | 0.56 | Mn5 | 2.08 |
| F15 | 0.86 | 0.700 0.312 0.833 | 0.55 | Mn5 | 2.03 |
| F5 | 0.86 | 0.167 0.469 0.531 | 0.55 | Mn3 | 2.10 |
| F3 | 0.86 | 0.167 0.719 0.198 | 0.54 | Mn1 | 2.10 |
| F14 | 0.86 | 0.967 0.500 0.979 | 0.56 | Mn4 | 2.05 |
| F23 | 0.86 | 0.433 0.219 0.615 | 0.54 | Mn3 | 1.99 |
| F10 | 0.86 | 0.700 0.031 0.990 | 0.56 | Mn4 | 1.97 |
| F17 | 0.86 | 0.867 0.406 0.302 | 0.58 | Mn1 | 2.12 |
| F26 | 0.86 | 0.167 0.750 0.062 | 0.57 | Mn4 | 2.11 |
| F6 | 0.86 | 0.267 0.062 0.896 | 0.54 | Mn4 | 2.08 |
| F21 | 0.86 | 0.667 0.469 0.135 | 0.53 | Mn1 | 2.03 |
| F22 | 0.86 | 0.533 0.094 0.406 | 0.55 | Mn2 | 1.98 |
| F1 | 0.86 | 0.400 0.188 0.250 | 0.58 | Mn1 | 1.98 |
| F24 | 0.86 | 0.633 0.906 0.240 | 0.54 | Mn1 | 2.02 |
| F7 | 0.86 | 0.833 0.125 0.125 | 0.57 | Mn4 | 1.97 |
| Mn3 | 0.73 | 0.833 0.438 0.594 | 0.46 | F19 | 1.56 |
| Mn1 | 0.73 | 0.500 0.625 0.240 | 0.46 | F24 | 1.51 |
| Mn5 | 0.73 | 0.567 0.688 0.750 | 0.48 | F16 | 1.57 |
| Mn4 | 0.73 | 0.133 0.094 0.000 | 0.45 | F6 | 1.53 |
| Mn2 | 0.73 | 0.333 0.719 0.458 | 0.46 | F13 | 1.62 |

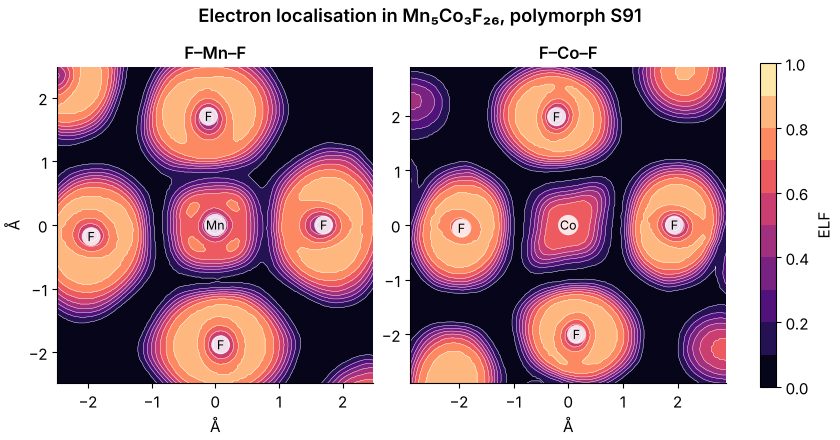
The electron localisation function of the valence electrons in planes through F–Mn–F and F–Co–F. Atoms within 0.35 Å of a plane are labelled, and values inside their cores mean nothing. Any specks or ragged edges where the density is low are numerical noise.

VASP averages an electron's electrostatic energy in the smooth density over a small sphere round each nucleus. Between atoms of one element, a lower energy tends to bind the core electrons more tightly. It isn't a core level, which also feels exchange and correlation, and the true shape of the atom's own shells inside its sphere. So calculated core levels can split by more or less. These are VASP's values in eV, with the atoms in order of atomic number.

```
 average (electrostatic) potential at core
       1-121.0021       2-120.8665       3-120.9517       4-120.9240       5-120.9903
       6-120.7651       7-120.7502       8-120.1986       9-120.2127      10-120.8499
      11-120.8509      12-121.3264      13-121.3826      14-120.8581      15-120.9507
      16-121.3376      17-120.9170      18-120.8928      19-120.8187      20-121.1292
      21-121.1031      22-120.2302      23-120.2959      24-121.0612      25-120.8554
      26-120.8576      27-100.9811      28-100.5109      29-100.5305      30-100.8058
      31-100.9859      32 -94.2500      33 -94.1952      34 -94.2453
```

| Site | Energy at the core (eV) | Below the element's mean (eV) | Madelung potential of the Bader charges (V) | Of the nominal charges (V) |
| --- | --- | --- | --- | --- |
| Mn1 | -100.981 | +0.22 | -23.44 | -39.57 |
| Mn2 | -100.511 | -0.25 | -23.07 | -38.92 |
| Mn3 | -100.531 | -0.23 | -23.18 | -38.85 |
| Mn4 | -100.806 | +0.04 | -23.73 | -40.34 |
| Mn5 | -100.986 | +0.22 | -23.30 | -39.11 |
| Co1 | -94.250 | +0.02 | -17.13 | -22.97 |
| Co2 | -94.195 | -0.03 | -17.23 | -23.55 |
| Co3 | -94.245 | +0.02 | -17.19 | -23.30 |
| F1 | -121.002 | +0.14 | +9.51 | +14.06 |
| F2 | -120.867 | +0.01 | +9.36 | +14.47 |
| F3 | -120.952 | +0.09 | +9.52 | +14.34 |
| F4 | -120.924 | +0.06 | +9.03 | +13.92 |
| F5 | -120.990 | +0.13 | +9.92 | +17.92 |
| F6 | -120.765 | -0.10 | +9.11 | +13.52 |
| F7 | -120.750 | -0.11 | +9.07 | +13.32 |
| F8 | -120.199 | -0.66 | +5.88 | +12.48 |
| F9 | -120.213 | -0.65 | +5.94 | +12.61 |
| F10 | -120.850 | -0.01 | +9.32 | +13.58 |
| F11 | -120.851 | -0.01 | +9.27 | +13.59 |
| F12 | -121.326 | +0.47 | +9.99 | +17.70 |
| F13 | -121.383 | +0.52 | +10.00 | +18.40 |
| F14 | -120.858 | 0.00 | +9.28 | +13.56 |
| F15 | -120.951 | +0.09 | +9.59 | +14.66 |
| F16 | -121.338 | +0.48 | +10.08 | +18.03 |
| F17 | -120.917 | +0.06 | +8.90 | +13.43 |
| F18 | -120.893 | +0.03 | +9.03 | +14.34 |
| F19 | -120.819 | -0.04 | +8.85 | +14.04 |
| F20 | -121.129 | +0.27 | +9.35 | +14.07 |
| F21 | -121.103 | +0.24 | +9.36 | +13.84 |
| F22 | -120.230 | -0.63 | +6.65 | +12.71 |
| F23 | -120.296 | -0.56 | +6.94 | +13.47 |
| F24 | -121.061 | +0.20 | +9.57 | +14.38 |
| F25 | -120.855 | -0.01 | +9.14 | +13.90 |
| F26 | -120.858 | 0.00 | +9.24 | +13.48 |

The Madelung potentials are Ewald sums over point charges at the other nuclei. A higher one binds electrons more tightly, but it leaves out the atom's own charge and the shapes of its neighbours, so it need not follow small shifts. Their energy, E = ½ Σ qV, is -7.35 eV per atom with the Bader charges and -19.13 with the nominal ones.

## Thermal expansion and heat capacity of polymorph S91

The phonons here are calculated in the learned interatomic potential that was used for the structure search.

A harmonic crystal doesn't expand. A real one does because its frequencies change with strain, so that straining it can lower the phonons' free energy at the cost of some elastic energy. Two routes are taken. The first expands to first order about the static structure, which gives every direction. The second finds the least of the free energy over several volumes, which also gives the bulk modulus against temperature, but it keeps the static shape of the cell at each volume. Neither includes the change of frequency that the phonons' own amplitudes bring.

### Polymorph S91

The structure (P1, 34 atoms) was taken from DFT and relaxed again in the learned potential, since phonons need a structure at rest in the forces that are used. Its volume went from 11.910 to 11.980 Å³ per atom, a change of 0.6%, and the furthest that an atom moved within the cell was 0.103 Å. The conventional cell is then a = 5.054, b = 5.302 and c = 15.356 Å, with α = 82.9°, β = 86.0° and γ = 88.9°.

The force constants come from moving each of the 34 atoms of the primitive cell by ±0.02 Å along three axes, in a supercell of 408 atoms whose shortest repeat is 18.1 Å. On a mesh of 12×12×4 wave vectors, which avoids Γ, the frequencies reach 23.42 THz and average 9.84 THz. The lowest is 0.35 THz, so none is imaginary.

The mesh's modes are spread as follows, per atom of the crystal. Each mode is divided among the elements by their shares of its kinetic energy.

| Frequency (THz) | All | F | Mn | Co |
| --- | --- | --- | --- | --- |
| 0.00 to 0.78 | 0.0030 | 0.0016 | 0.0009 | 0.0005 |
| 0.78 to 1.56 | 0.0298 | 0.0183 | 0.0079 | 0.0036 |
| 1.56 to 2.34 | 0.0869 | 0.0553 | 0.0193 | 0.0122 |
| 2.34 to 3.12 | 0.1575 | 0.1100 | 0.0254 | 0.0221 |
| 3.12 to 3.90 | 0.1861 | 0.1444 | 0.0241 | 0.0176 |
| 3.90 to 4.68 | 0.1790 | 0.1417 | 0.0215 | 0.0158 |
| 4.68 to 5.46 | 0.1286 | 0.0977 | 0.0159 | 0.0149 |
| 5.46 to 6.25 | 0.1650 | 0.1063 | 0.0135 | 0.0452 |
| 6.25 to 7.03 | 0.1821 | 0.1313 | 0.0109 | 0.0398 |
| 7.03 to 7.81 | 0.1813 | 0.1423 | 0.0110 | 0.0280 |
| 7.81 to 8.59 | 0.1859 | 0.1631 | 0.0079 | 0.0148 |
| 8.59 to 9.37 | 0.1673 | 0.1483 | 0.0120 | 0.0070 |
| 9.37 to 10.15 | 0.1871 | 0.1559 | 0.0219 | 0.0092 |
| 10.15 to 10.93 | 0.1671 | 0.1288 | 0.0266 | 0.0117 |
| 10.93 to 11.71 | 0.1564 | 0.1074 | 0.0344 | 0.0145 |
| 11.71 to 12.49 | 0.0724 | 0.0488 | 0.0190 | 0.0046 |
| 14.83 to 15.61 | 0.0759 | 0.0693 | 0.0061 | 0.0006 |
| 15.61 to 16.39 | 0.1046 | 0.0971 | 0.0069 | 0.0006 |
| 16.39 to 17.18 | 0.0735 | 0.0554 | 0.0179 | 0.0003 |
| 17.18 to 17.96 | 0.1010 | 0.0692 | 0.0315 | 0.0004 |
| 17.96 to 18.74 | 0.1462 | 0.1139 | 0.0315 | 0.0008 |
| 18.74 to 19.52 | 0.0769 | 0.0577 | 0.0188 | 0.0004 |
| 19.52 to 20.30 | 0.0541 | 0.0357 | 0.0183 | 0.0001 |
| 20.30 to 21.08 | 0.0148 | 0.0098 | 0.0050 | 0.0000 |
| 21.86 to 22.64 | 0.0671 | 0.0492 | 0.0179 | 0.0000 |
| 22.64 to 23.42 | 0.0506 | 0.0355 | 0.0150 | 0.0000 |

#### Heat capacity and entropy

With x = hν/kT, a mode adds k·x²eˣ/(eˣ − 1)² to the heat capacity, k[x/(eˣ − 1) − ln(1 − e⁻ˣ)] to the entropy, and hν/2 + kT ln(1 − e⁻ˣ) to the free energy. These are averaged over the mesh, and given per atom. The mean square frequency is 129.57 THz², which corresponds to a Debye temperature of (h/k)·√(5⟨ν²⟩/3) = 705 K.

| T (K) | Free energy (meV) | Energy (meV) | Entropy (k) | Cv (k) | Cv (J/(g K)) |
| --- | --- | --- | --- | --- | --- |
| 0 | 61.07 | 61.07 | 0.0000 | 0.0000 | 0.0000 |
| 30 | 61.03 | 61.16 | 0.0508 | 0.1382 | 0.0413 |
| 40 | 60.97 | 61.33 | 0.1062 | 0.2558 | 0.0765 |
| 50 | 60.84 | 61.61 | 0.1772 | 0.3865 | 0.1156 |
| 75 | 60.23 | 62.81 | 0.3986 | 0.7292 | 0.2180 |
| 100 | 59.10 | 64.73 | 0.6535 | 1.0523 | 0.3146 |
| 125 | 57.41 | 67.31 | 0.9193 | 1.3336 | 0.3988 |
| 150 | 55.14 | 70.45 | 1.1842 | 1.5723 | 0.4701 |
| 200 | 48.94 | 78.07 | 1.6902 | 1.9414 | 0.5805 |
| 250 | 40.64 | 87.02 | 2.1529 | 2.2008 | 0.6580 |
| 300 | 30.45 | 96.92 | 2.5713 | 2.3837 | 0.7127 |
| 350 | 18.54 | 107.49 | 2.9491 | 2.5145 | 0.7518 |
| 400 | 5.09 | 118.54 | 3.2914 | 2.6099 | 0.7804 |
| 450 | −9.78 | 129.94 | 3.6031 | 2.6809 | 0.8016 |
| 500 | −25.93 | 141.62 | 3.8885 | 2.7348 | 0.8177 |
| 600 | −61.67 | 165.53 | 4.3942 | 2.8094 | 0.8400 |
| 700 | −101.46 | 189.96 | 4.8311 | 2.8569 | 0.8542 |
| 800 | −144.78 | 214.72 | 5.2148 | 2.8889 | 0.8638 |
| 900 | −191.22 | 239.72 | 5.5565 | 2.9113 | 0.8705 |
| 1000 | −240.45 | 264.88 | 5.8641 | 2.9277 | 0.8754 |

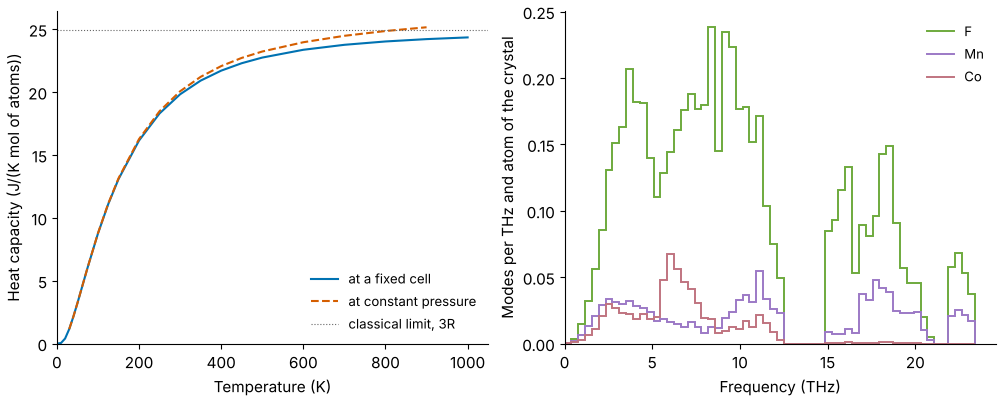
The lattice's heat capacity in S91 (left), and the density of the phonons from which it comes, divided among the elements by their shares of each mode's kinetic energy (right). The curve at constant pressure ends before the strain from warming passes 1.7% in the mean or 3% in one direction.

#### Stiffness

The cell was strained by ±0.6% in each of the six Voigt directions, with shears as engineering strains, and its atoms were relaxed each time. x, y and z are the Cartesian axes in which the conventional cell's unit vectors are a = (1.000, 0.000, 0.000), b = (0.019, 1.000, 0.000), c = (0.070, 0.122, 0.990). Stresses are in GPa, and positive in tension.

| Strain | xx | yy | zz | yz | xz | xy | Energy (meV/atom) | Largest shift (Å) |
| --- | --- | --- | --- | --- | --- | --- | --- | --- |
| +xx | 0.404 | 0.155 | 0.045 | 0.027 | −0.009 | −0.037 | 0.093 | 0.023 |
| −xx | −0.416 | −0.165 | −0.045 | −0.028 | 0.012 | 0.036 | 0.093 | 0.022 |
| +yy | 0.153 | 0.444 | 0.115 | 0.036 | −0.030 | −0.035 | 0.102 | 0.026 |
| −yy | −0.167 | −0.463 | −0.118 | −0.037 | 0.032 | 0.035 | 0.103 | 0.024 |
| +zz | 0.040 | 0.112 | 0.631 | 0.009 | 0.013 | 0.001 | 0.144 | 0.026 |
| −zz | −0.050 | −0.121 | −0.648 | −0.013 | −0.015 | 0.003 | 0.145 | 0.026 |
| +yz | 0.027 | 0.037 | 0.011 | 0.169 | −0.013 | −0.015 | 0.040 | 0.011 |
| −yz | −0.028 | −0.036 | −0.011 | −0.169 | 0.014 | 0.015 | 0.039 | 0.011 |
| +xz | −0.010 | −0.031 | 0.013 | −0.013 | 0.136 | 0.000 | 0.032 | 0.012 |
| −xz | 0.011 | 0.030 | −0.014 | 0.013 | −0.138 | 0.001 | 0.033 | 0.012 |
| +xy | −0.038 | −0.038 | −0.001 | −0.016 | 0.000 | 0.385 | 0.088 | 0.009 |
| −xy | 0.035 | 0.033 | 0.002 | 0.014 | 0.001 | −0.383 | 0.088 | 0.009 |

Each column of the stiffness is the difference between two such stresses over 0.012. So C₁₁ = (0.404 − (−0.416))/0.012 = 68.3 GPa. Making the matrix symmetric and giving it the relaxed structure's symmetry changes no entry by more than 0.1 GPa.

| C (GPa) | xx | yy | zz | yz | xz | xy |
| --- | --- | --- | --- | --- | --- | --- |
| xx | 68.3 | 26.7 | 7.5 | 4.6 | −1.8 | −6.1 |
| yy | 26.7 | 75.6 | 19.4 | 6.1 | −5.1 | −5.9 |
| zz | 7.5 | 19.4 | 106.6 | 1.8 | 2.3 | −0.2 |
| yz | 4.6 | 6.1 | 1.8 | 28.1 | −2.2 | −2.5 |
| xz | −1.8 | −5.1 | 2.3 | −2.2 | 22.9 | −0.1 |
| xy | −6.1 | −5.9 | −0.2 | −2.5 | −0.1 | 64.0 |

Its least eigenvalue is 21.6 GPa, so it resists every strain. Its inverse is the compliance S, and one over the sum of S's upper left nine entries is the static bulk modulus under even pressure, 38.0 GPa.

#### Grüneisen parameters

The force constants were calculated again in each of the twelve strained cells. A mode with eigenvector e and angular frequency ω then has γᵢ = −⟨e|∂D/∂εᵢ|e⟩/(2ω²) = −∂ln ω/∂εᵢ, where D is the dynamical matrix, and its volume parameter is the mean of γ along x, y and z. The optical modes at Γ are these. Modes within 0.005 THz share their mean. No separate long-range electric term is added to the phonons, so the splitting of longitudinal from transverse optical modes is missing at Γ and rough near it.

| Mode | THz | Mostly | γ xx | γ yy | γ zz | γ volume |
| --- | --- | --- | --- | --- | --- | --- |
| 4 | 1.32 | F 61% | −1.08 | 0.44 | 0.24 | −0.14 |
| 5 | 1.57 | F 50% | 0.67 | 0.82 | 1.06 | 0.85 |
| 6 | 1.67 | F 55% | 0.18 | −0.28 | −0.21 | −0.10 |
| 7 | 1.80 | F 50% | 0.50 | 0.75 | 1.55 | 0.93 |
| 8 | 2.06 | F 64% | 1.96 | 2.05 | −0.12 | 1.29 |
| 9 | 2.31 | F 65% | 0.34 | −0.11 | 0.39 | 0.20 |
| 10 | 2.55 | F 82% | 3.47 | 2.89 | 2.27 | 2.88 |
| 11 | 2.83 | F 83% | 3.40 | 4.83 | −0.26 | 2.65 |
| 12 | 3.08 | F 90% | 3.09 | 1.44 | 2.70 | 2.41 |
| 13 | 3.37 | F 86% | 3.93 | 3.41 | 0.87 | 2.73 |
| 14 | 3.59 | F 78% | 1.13 | 0.45 | 0.16 | 0.58 |
| 15 | 3.65 | F 87% | 3.59 | 4.26 | 0.78 | 2.88 |
| 16 | 3.68 | F 72% | 1.00 | 1.27 | 1.69 | 1.32 |
| 17 | 3.76 | F 97% | 4.31 | 5.27 | 0.09 | 3.22 |
| 18 | 4.00 | F 91% | 2.87 | 1.77 | 2.30 | 2.31 |
| 19 | 4.25 | F 85% | 1.46 | 1.12 | 1.40 | 1.33 |
| 20 | 4.36 | F 67% | 0.55 | 0.94 | 1.04 | 0.84 |
| 21 | 4.41 | F 87% | 1.45 | 1.07 | 1.03 | 1.18 |
| 22 | 4.60 | F 89% | 1.16 | 0.73 | 1.38 | 1.09 |
| 23 | 4.66 | F 82% | 1.30 | 1.44 | 0.67 | 1.14 |
| 24 | 4.71 | F 67% | 1.08 | 1.16 | 0.61 | 0.95 |
| 25 | 5.15 | F 79% | 0.62 | 0.83 | 1.44 | 0.96 |
| 26 | 5.39 | F 83% | 1.58 | 1.60 | 1.23 | 1.47 |
| 27 | 5.52 | F 73% | 0.16 | 0.39 | 0.95 | 0.50 |
| 28 | 5.60 | F 80% | 0.35 | 0.73 | 0.86 | 0.65 |
| 29 | 5.83 | F 71% | 0.31 | 0.80 | 0.65 | 0.59 |
| 30 | 5.95 | F 60% | 0.28 | 0.09 | 0.25 | 0.21 |
| 31 | 6.06 | F 57% | 0.82 | 1.19 | −0.20 | 0.60 |
| 32 | 6.20 | F 62% | 0.49 | 0.53 | 0.43 | 0.48 |
| 33 | 6.32 | F 79% | 0.28 | 0.71 | 0.65 | 0.55 |
| 34 | 6.38 | F 61% | 0.69 | 0.96 | 0.39 | 0.68 |
| 35 | 6.53 | F 74% | 0.23 | 0.60 | 0.78 | 0.54 |
| 36 | 6.59 | F 78% | 0.53 | 0.66 | 1.21 | 0.80 |
| 37 | 6.80 | F 67% | 0.23 | 0.71 | 0.60 | 0.51 |
| 38 | 6.96 | F 71% | 0.46 | 0.41 | 1.07 | 0.65 |
| 39 | 7.00 | F 72% | 0.59 | 0.74 | 0.51 | 0.61 |
| 40 | 7.26 | F 83% | 0.69 | 0.36 | 1.00 | 0.68 |
| 41 | 7.38 | F 74% | 0.56 | 0.43 | 0.67 | 0.55 |
| 42 | 7.42 | F 77% | 0.57 | 0.85 | 0.37 | 0.59 |
| 43 | 7.55 | F 86% | 0.76 | 0.63 | 0.41 | 0.60 |
| 44 | 7.65 | F 74% | 0.54 | 0.63 | 0.84 | 0.67 |
| 45 | 7.74 | F 87% | 0.86 | 0.90 | 0.38 | 0.71 |
| 46 | 7.79 | F 85% | 0.81 | 0.66 | 0.98 | 0.82 |
| 47 | 8.25 | F 86% | 1.30 | 0.95 | 0.70 | 0.98 |
| 48 | 8.29 | F 92% | 1.02 | 0.94 | 0.70 | 0.89 |
| 49 | 8.45 | F 87% | 0.93 | 0.93 | 0.92 | 0.92 |
| 50 | 8.52 | F 87% | 0.55 | 0.59 | 0.65 | 0.60 |
| 51 | 8.63 | F 89% | 0.87 | 0.75 | 0.89 | 0.84 |
| 52 | 8.79 | F 93% | 0.82 | 0.73 | 0.86 | 0.80 |
| 53 | 9.02 | F 96% | 0.63 | 0.72 | 0.74 | 0.70 |
| 54 | 9.24 | F 92% | 0.89 | 0.83 | 0.33 | 0.68 |
| 55 | 9.25 | F 94% | 0.49 | 0.74 | 0.55 | 0.60 |
| 56 | 9.33 | F 95% | 0.95 | 0.96 | 0.32 | 0.74 |
| 57 | 9.45 | F 93% | 0.81 | 0.84 | 0.54 | 0.73 |
| 58 | 9.61 | F 92% | 0.82 | 0.83 | 0.38 | 0.68 |
| 59 | 9.67 | F 97% | 0.86 | 0.95 | 0.55 | 0.79 |
| 60 | 9.80 | F 73% | 0.56 | 0.60 | 1.31 | 0.82 |
| 61 | 10.08 | F 81% | 0.39 | 0.59 | 0.69 | 0.55 |
| 62 | 10.11 | F 73% | 0.38 | 0.15 | 0.67 | 0.40 |
| 63 | 10.39 | F 83% | 0.60 | 0.73 | 0.80 | 0.71 |
| 64 | 10.46 | F 70% | 0.96 | 0.83 | 0.30 | 0.70 |
| 65 | 10.53 | F 81% | 0.60 | 0.42 | 0.96 | 0.66 |
| 66 | 10.67 | F 85% | 0.37 | 0.42 | 0.70 | 0.50 |
| 67 | 10.83 | F 64% | 0.21 | 0.30 | 1.21 | 0.57 |
| 68 | 10.95 | F 67% | 0.52 | 0.32 | 1.08 | 0.64 |
| 69 | 11.12 | F 62% | 0.37 | 1.14 | 0.38 | 0.63 |
| 70 | 11.20 | F 66% | 0.46 | 0.81 | 1.22 | 0.83 |
| 71 | 11.33 | F 66% | 0.85 | 1.29 | −0.02 | 0.71 |
| 72 | 11.39 | F 67% | 0.40 | 1.22 | 0.74 | 0.79 |
| 73 | 11.66 | F 62% | 1.30 | 1.06 | −0.33 | 0.68 |
| 74 | 11.74 | F 60% | 0.84 | 0.52 | 0.94 | 0.77 |
| 75 | 11.93 | F 69% | 0.62 | 0.64 | 0.88 | 0.71 |
| 76 | 12.17 | F 61% | 0.66 | 0.28 | 0.95 | 0.63 |
| 77 | 15.12 | F 90% | 0.17 | 0.13 | 0.99 | 0.43 |
| 78 | 15.17 | F 100% | 0.45 | 0.61 | −0.22 | 0.28 |
| 79 | 15.30 | F 96% | 0.39 | 0.54 | 0.26 | 0.40 |
| 80 | 15.39 | F 96% | 0.26 | 0.36 | 0.81 | 0.48 |
| 81 | 15.63 | F 96% | 0.51 | 0.24 | 1.51 | 0.75 |
| 82 | 15.79 | F 97% | 0.37 | 0.42 | 0.60 | 0.46 |
| 83 | 16.30 | F 90% | 0.13 | 0.27 | 0.96 | 0.45 |
| 84 | 17.03 | F 73% | 0.45 | 0.12 | 0.77 | 0.45 |
| 85 | 17.70 | F 80% | 0.23 | 0.25 | 0.41 | 0.30 |
| 86 | 17.78 | F 64% | 0.36 | 0.49 | −0.23 | 0.21 |
| 87 | 17.95 | F 70% | 0.33 | 0.36 | 0.02 | 0.24 |
| 88 | 17.99 | F 67% | 0.35 | 0.36 | 0.07 | 0.26 |
| 89 | 18.05 | F 70% | 0.34 | 0.38 | 0.22 | 0.31 |
| 90 | 18.19 | F 93% | 0.27 | 0.32 | 0.10 | 0.23 |
| 91 | 18.35 | F 61% | 0.34 | 0.30 | 0.21 | 0.29 |
| 92 | 18.42 | F 68% | 0.34 | 0.36 | 0.34 | 0.35 |
| 93 | 18.50 | F 80% | 0.17 | 0.19 | 0.64 | 0.33 |
| 94 | 18.63 | F 79% | 0.26 | 0.50 | 0.58 | 0.45 |
| 95 | 18.75 | F 82% | 0.20 | 0.11 | 0.77 | 0.36 |
| 96 | 19.02 | F 60% | 0.25 | 0.42 | 0.62 | 0.43 |
| 97 | 19.18 | F 64% | 0.13 | 0.19 | 0.79 | 0.37 |
| 98 | 19.57 | F 72% | 0.64 | 0.38 | 0.64 | 0.56 |
| 99 | 22.12 | F 79% | 0.13 | 0.23 | 0.39 | 0.25 |
| 100 | 22.52 | F 70% | 0.22 | 0.28 | 0.32 | 0.27 |
| 101 | 22.74 | F 73% | 0.15 | 0.23 | 0.49 | 0.29 |
| 102 | 22.92 | F 68% | 0.14 | 0.29 | 0.57 | 0.33 |

Over the whole mesh, with the branches numbered by frequency at each wave vector:

| Branch | Range (THz) | Mean γ | Its standard deviation | Heat capacity at 300 K (k) | Mostly |
| --- | --- | --- | --- | --- | --- |
| 1 | 0.35 to 1.92 | 0.85 | 0.78 | 0.996 | F 67% |
| 2 | 0.43 to 2.28 | 0.59 | 0.31 | 0.993 | F 62% |
| 3 | 0.62 to 2.50 | 0.68 | 0.37 | 0.991 | F 61% |
| 4 | 1.19 to 2.65 | 0.84 | 0.40 | 0.989 | F 64% |
| 5 | 1.32 to 2.74 | 0.91 | 0.37 | 0.988 | F 66% |
| 6 | 1.64 to 2.85 | 0.97 | 0.34 | 0.986 | F 68% |
| 7 | 1.92 to 2.98 | 0.97 | 0.28 | 0.984 | F 68% |
| 8 | 2.09 to 3.15 | 1.02 | 0.36 | 0.983 | F 70% |
| 9 | 2.27 to 3.23 | 1.04 | 0.40 | 0.981 | F 71% |
| 10 | 2.37 to 3.37 | 1.12 | 0.41 | 0.980 | F 72% |
| 11 | 2.82 to 3.52 | 1.23 | 0.57 | 0.978 | F 75% |
| 12 | 3.03 to 3.61 | 1.27 | 0.42 | 0.976 | F 77% |
| 13 | 3.30 to 3.71 | 1.28 | 0.48 | 0.974 | F 78% |
| 14 | 3.50 to 3.86 | 1.15 | 0.30 | 0.972 | F 79% |
| 15 | 3.59 to 3.91 | 1.14 | 0.35 | 0.970 | F 81% |
| 16 | 3.70 to 4.03 | 1.22 | 0.40 | 0.969 | F 82% |
| 17 | 3.76 to 4.19 | 1.21 | 0.44 | 0.967 | F 81% |
| 18 | 3.88 to 4.28 | 1.18 | 0.41 | 0.965 | F 80% |
| 19 | 4.09 to 4.41 | 1.12 | 0.32 | 0.962 | F 78% |
| 20 | 4.23 to 4.54 | 1.05 | 0.21 | 0.960 | F 79% |
| 21 | 4.33 to 4.65 | 0.95 | 0.23 | 0.958 | F 78% |
| 22 | 4.46 to 4.79 | 0.91 | 0.14 | 0.955 | F 80% |
| 23 | 4.62 to 5.00 | 0.82 | 0.19 | 0.953 | F 79% |
| 24 | 4.71 to 5.10 | 0.86 | 0.16 | 0.950 | F 75% |
| 25 | 4.95 to 5.31 | 0.82 | 0.15 | 0.946 | F 76% |
| 26 | 5.13 to 5.54 | 0.81 | 0.18 | 0.942 | F 74% |
| 27 | 5.33 to 5.69 | 0.73 | 0.15 | 0.938 | F 70% |
| 28 | 5.47 to 5.81 | 0.65 | 0.13 | 0.934 | F 68% |
| 29 | 5.70 to 5.95 | 0.52 | 0.10 | 0.931 | F 62% |
| 30 | 5.77 to 6.08 | 0.52 | 0.09 | 0.928 | F 62% |
| 31 | 5.88 to 6.20 | 0.50 | 0.09 | 0.925 | F 63% |
| 32 | 6.03 to 6.32 | 0.54 | 0.10 | 0.922 | F 66% |
| 33 | 6.19 to 6.43 | 0.58 | 0.11 | 0.919 | F 67% |
| 34 | 6.32 to 6.57 | 0.62 | 0.09 | 0.916 | F 69% |
| 35 | 6.41 to 6.72 | 0.62 | 0.12 | 0.912 | F 73% |
| 36 | 6.54 to 6.83 | 0.72 | 0.10 | 0.909 | F 74% |
| 37 | 6.65 to 6.96 | 0.64 | 0.08 | 0.906 | F 76% |
| 38 | 6.79 to 7.10 | 0.67 | 0.09 | 0.903 | F 76% |
| 39 | 6.90 to 7.21 | 0.69 | 0.08 | 0.900 | F 75% |
| 40 | 7.02 to 7.31 | 0.68 | 0.10 | 0.896 | F 77% |
| 41 | 7.18 to 7.43 | 0.70 | 0.07 | 0.893 | F 77% |
| 42 | 7.32 to 7.60 | 0.72 | 0.11 | 0.890 | F 77% |
| 43 | 7.43 to 7.69 | 0.71 | 0.08 | 0.886 | F 80% |
| 44 | 7.58 to 7.80 | 0.73 | 0.09 | 0.883 | F 82% |
| 45 | 7.71 to 7.97 | 0.78 | 0.10 | 0.878 | F 84% |
| 46 | 7.79 to 8.11 | 0.80 | 0.13 | 0.874 | F 88% |
| 47 | 8.04 to 8.29 | 0.87 | 0.12 | 0.870 | F 88% |
| 48 | 8.13 to 8.38 | 0.91 | 0.10 | 0.866 | F 89% |
| 49 | 8.25 to 8.49 | 0.90 | 0.08 | 0.863 | F 88% |
| 50 | 8.38 to 8.57 | 0.85 | 0.12 | 0.860 | F 88% |
| 51 | 8.44 to 8.76 | 0.74 | 0.08 | 0.856 | F 89% |
| 52 | 8.57 to 8.85 | 0.76 | 0.07 | 0.853 | F 87% |
| 53 | 8.66 to 9.21 | 0.75 | 0.06 | 0.844 | F 90% |
| 54 | 8.83 to 9.25 | 0.73 | 0.09 | 0.841 | F 89% |
| 55 | 8.89 to 9.36 | 0.80 | 0.09 | 0.838 | F 89% |
| 56 | 9.08 to 9.46 | 0.81 | 0.11 | 0.834 | F 87% |
| 57 | 9.21 to 9.60 | 0.77 | 0.09 | 0.830 | F 86% |
| 58 | 9.31 to 9.67 | 0.71 | 0.08 | 0.827 | F 86% |
| 59 | 9.49 to 9.74 | 0.71 | 0.07 | 0.824 | F 88% |
| 60 | 9.64 to 9.93 | 0.70 | 0.09 | 0.819 | F 84% |
| 61 | 9.72 to 10.11 | 0.63 | 0.10 | 0.814 | F 80% |
| 62 | 9.89 to 10.19 | 0.60 | 0.08 | 0.811 | F 80% |
| 63 | 10.01 to 10.40 | 0.63 | 0.07 | 0.806 | F 78% |
| 64 | 10.10 to 10.46 | 0.61 | 0.05 | 0.802 | F 74% |
| 65 | 10.19 to 10.54 | 0.59 | 0.05 | 0.798 | F 80% |
| 66 | 10.26 to 10.68 | 0.60 | 0.06 | 0.794 | F 77% |
| 67 | 10.45 to 10.83 | 0.56 | 0.04 | 0.789 | F 80% |
| 68 | 10.52 to 11.10 | 0.68 | 0.06 | 0.783 | F 74% |
| 69 | 10.62 to 11.21 | 0.69 | 0.04 | 0.779 | F 72% |
| 70 | 10.74 to 11.29 | 0.69 | 0.06 | 0.775 | F 71% |
| 71 | 10.90 to 11.43 | 0.70 | 0.04 | 0.770 | F 69% |
| 72 | 11.00 to 11.55 | 0.73 | 0.05 | 0.767 | F 68% |
| 73 | 11.20 to 11.72 | 0.73 | 0.08 | 0.761 | F 67% |
| 74 | 11.46 to 11.96 | 0.71 | 0.05 | 0.753 | F 68% |
| 75 | 11.79 to 12.08 | 0.70 | 0.04 | 0.745 | F 70% |
| 76 | 12.13 to 12.37 | 0.70 | 0.03 | 0.732 | F 66% |
| 77 | 14.91 to 15.18 | 0.51 | 0.02 | 0.631 | F 90% |
| 78 | 15.13 to 15.49 | 0.60 | 0.11 | 0.621 | F 90% |
| 79 | 15.30 to 16.00 | 0.41 | 0.11 | 0.609 | F 94% |
| 80 | 15.39 to 16.15 | 0.38 | 0.10 | 0.601 | F 94% |
| 81 | 15.65 to 16.24 | 0.43 | 0.12 | 0.594 | F 93% |
| 82 | 15.82 to 16.53 | 0.47 | 0.10 | 0.587 | F 91% |
| 83 | 16.08 to 16.89 | 0.44 | 0.07 | 0.577 | F 88% |
| 84 | 16.70 to 17.30 | 0.44 | 0.04 | 0.560 | F 72% |
| 85 | 16.81 to 17.74 | 0.41 | 0.05 | 0.553 | F 71% |
| 86 | 16.93 to 17.80 | 0.36 | 0.04 | 0.543 | F 70% |
| 87 | 17.15 to 18.03 | 0.35 | 0.06 | 0.534 | F 67% |
| 88 | 17.42 to 18.22 | 0.35 | 0.06 | 0.528 | F 67% |
| 89 | 17.62 to 18.28 | 0.35 | 0.08 | 0.522 | F 69% |
| 90 | 17.75 to 18.39 | 0.34 | 0.07 | 0.517 | F 75% |
| 91 | 18.20 to 18.52 | 0.29 | 0.03 | 0.510 | F 83% |
| 92 | 18.36 to 18.70 | 0.32 | 0.04 | 0.506 | F 78% |
| 93 | 18.50 to 18.82 | 0.37 | 0.03 | 0.500 | F 79% |
| 94 | 18.62 to 19.11 | 0.35 | 0.03 | 0.491 | F 81% |
| 95 | 18.69 to 19.42 | 0.36 | 0.03 | 0.484 | F 75% |
| 96 | 18.94 to 20.27 | 0.28 | 0.05 | 0.467 | F 66% |
| 97 | 19.06 to 20.39 | 0.29 | 0.06 | 0.462 | F 65% |
| 98 | 19.59 to 20.86 | 0.42 | 0.08 | 0.444 | F 67% |
| 99 | 22.01 to 22.24 | 0.26 | 0.01 | 0.386 | F 74% |
| 100 | 22.22 to 22.54 | 0.30 | 0.01 | 0.378 | F 73% |
| 101 | 22.50 to 22.90 | 0.29 | 0.01 | 0.368 | F 72% |
| 102 | 22.90 to 23.42 | 0.32 | 0.01 | 0.356 | F 69% |

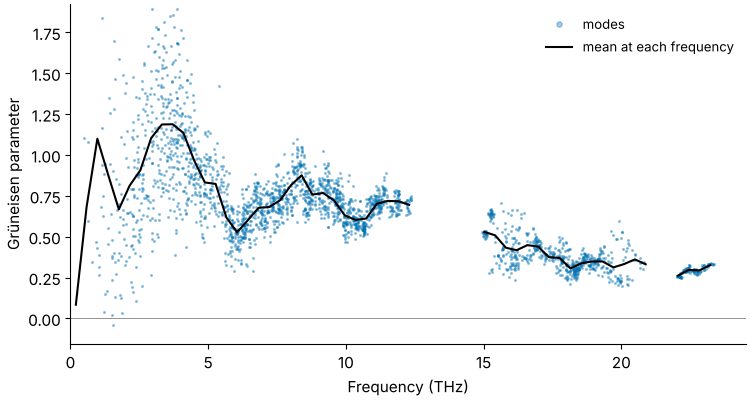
The volume Grüneisen parameters of 2,500 modes of S91 picked at random from the mesh, of which 17 lie outside the plot. A positive one softens as the crystal swells. Modes with a negative one hold 0.2% of the heat capacity at 300 K.

#### Expansion to first order

Warming at a fixed cell builds up a thermal pressure, positive in compression, whose slope with temperature is Σ c·γᵢ/V over the modes, where c is a mode's heat capacity. Letting the cell yield turns that into α = S·Σ c·γ/V. At 300 K, Cv = 2.3837 k per atom and V = 11.980 Å³ per atom, so Cv/V = 2.7471 MPa/K.

| Direction | γ, weighted by heat capacity | Thermal pressure's slope (MPa/K) | α (10⁻⁶/K) |
| --- | --- | --- | --- |
| xx | 0.783 | 2.152 | 23.84 |
| yy | 0.794 | 2.180 | 18.42 |
| zz | 0.634 | 1.742 | 11.40 |
| yz | 0.010 | 0.029 | −7.18 |
| xz | −0.017 | −0.048 | 2.00 |
| xy | −0.024 | −0.067 | 2.67 |

The first three add up to a volume coefficient of 53.7×10⁻⁶/K, and the shears are engineering strains. The tensor's principal values are 9.7, 19.8, 24.2×10⁻⁶/K. Zero-point motion alone swells the static cell by 1.19% in volume. The heat capacity at constant pressure adds T·V·α·C·α, which is 0.0289 k per atom at 300 K.

| T (K) | γ = αBV/Cv | α along a (10⁻⁶/K) | along b | along c | α volume | Volume over the static one (%) | Cp (J/(K mol of atoms)) |
| --- | --- | --- | --- | --- | --- | --- | --- |
| 30 | 1.029 | 2.43 | 2.01 | −0.09 | 4.32 | 1.194 | 1.150 |
| 40 | 1.024 | 4.33 | 3.34 | 0.27 | 7.95 | 1.200 | 2.127 |
| 50 | 1.002 | 6.23 | 4.66 | 0.79 | 11.75 | 1.210 | 3.215 |
| 75 | 0.935 | 10.38 | 7.73 | 2.37 | 20.69 | 1.250 | 6.072 |
| 100 | 0.886 | 13.69 | 10.31 | 3.98 | 28.30 | 1.312 | 8.772 |
| 125 | 0.851 | 16.26 | 12.37 | 5.44 | 34.44 | 1.391 | 11.131 |
| 150 | 0.824 | 18.24 | 13.97 | 6.69 | 39.31 | 1.483 | 13.138 |
| 200 | 0.785 | 20.99 | 16.18 | 8.62 | 46.24 | 1.698 | 16.261 |
| 250 | 0.759 | 22.71 | 17.56 | 9.94 | 50.69 | 1.941 | 18.477 |
| 300 | 0.742 | 23.84 | 18.47 | 10.86 | 53.65 | 2.203 | 20.059 |
| 350 | 0.730 | 24.61 | 19.08 | 11.51 | 55.69 | 2.476 | 21.208 |
| 400 | 0.722 | 25.15 | 19.52 | 11.98 | 57.14 | 2.759 | 22.062 |
| 450 | 0.715 | 25.54 | 19.84 | 12.32 | 58.20 | 3.047 | 22.713 |
| 500 | 0.711 | 25.84 | 20.07 | 12.58 | 59.00 | 3.340 | 23.220 |
| 600 | 0.705 | 26.24 | 20.39 | 12.94 | 60.08 | 3.936 | 23.958 |
| 700 | 0.701 | 26.49 | 20.60 | 13.17 | 60.76 | 4.541 | 24.469 |
| 800 | 0.698 | 26.66 | 20.73 | 13.32 | 61.22 | 5.151 | 24.849 |
| 900 | 0.697 | 26.77 | 20.82 | 13.43 | 61.54 | 5.764 | 25.149 |

Under 30 K the mesh is too coarse for the few modes that count. By 1000 K the strain from warming has passed 1.7% in the mean or 3% in one direction, and a theory of first order gives no value.

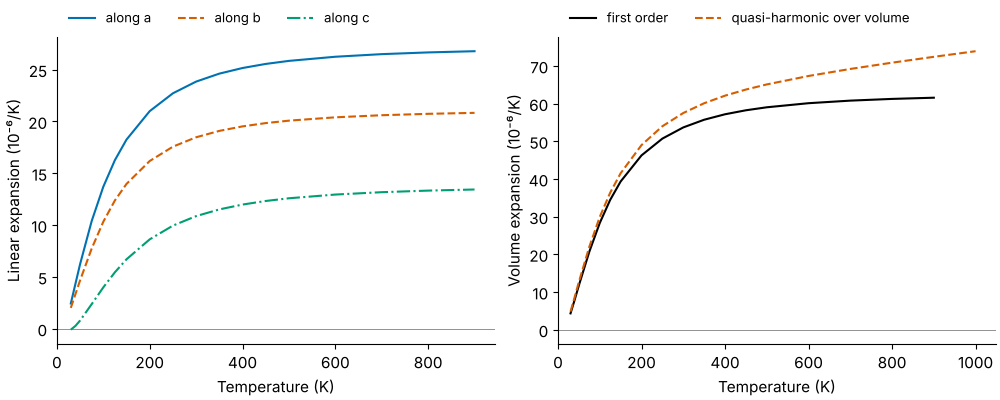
The coefficients of thermal expansion of S91, along the conventional cell's axes to first order (left) and of its volume (right). The first-order curves end before the strain from warming passes 1.7% in the mean or 3% in one direction. The quasi-harmonic curve ends where its least free energy leaves the volumes in the fit, or at 1,000 K.

#### The quasi-harmonic approximation over volume

At each of these volumes the cell's shape and the atoms were relaxed in the static potential, and the phonons were calculated again. Energies are in meV per atom, the static one being measured from the static minimum.

| Change (%) | Volume (Å³/atom) | Static energy | Static pressure (GPa) | Lowest mode (THz) | Mean (THz) | Phonons' free energy at 0 K | 300 K | 600 K | 900 K | In the fit |
| --- | --- | --- | --- | --- | --- | --- | --- | --- | --- | --- |
| −3.5 | 11.561 | 1.88 | 1.494 | 0.35 | 10.044 | 62.31 | 32.71 | −57.65 | −185.34 | yes |
| −2.0 | 11.740 | 0.59 | 0.810 | 0.35 | 9.956 | 61.76 | 31.72 | −59.40 | −187.90 | yes |
| −1.0 | 11.860 | 0.14 | 0.391 | 0.35 | 9.899 | 61.41 | 31.08 | −60.55 | −189.57 | yes |
| 0.0 | 11.980 | 0.00 | 0.000 | 0.35 | 9.844 | 61.07 | 30.45 | −61.67 | −191.22 | yes |
| 1.0 | 12.100 | 0.14 | −0.368 | 0.35 | 9.790 | 60.73 | 29.82 | −62.79 | −192.86 | yes |
| 2.0 | 12.219 | 0.54 | −0.714 | 0.34 | 9.737 | 60.40 | 29.21 | −63.90 | −194.48 | yes |
| 3.5 | 12.399 | 1.62 | −1.198 | 0.34 | 9.660 | 59.93 | 28.30 | −65.53 | −196.88 | yes |
| 5.0 | 12.579 | 3.22 | −1.649 | 0.34 | 9.585 | 59.46 | 27.39 | −67.15 | −199.26 | yes |
| 7.0 | 12.818 | 6.11 | −2.217 | 0.34 | 9.486 | 58.85 | 26.20 | −69.30 | −202.41 | yes |
| 9.5 | 13.118 | 10.91 | −2.913 | 0.34 | 9.363 | 58.08 | 24.73 | −71.96 | −206.31 | yes |

The static energy is fitted by a third-order Birch–Murnaghan curve, which gives the calculated pressures within 0.06 GPa, and the phonons' free energy by a parabola, which misses it at 300 K by at most 0.016 meV per atom. Their sum F is least at the equilibrium volume. There B = V·∂²F/∂V², α = (∂s/∂V)/B with s the entropy, and Cp = Cv + T·V·B·α².

| T (K) | Volume (Å³/atom) | B (GPa) | α volume (10⁻⁶/K) | The same to first order | Cp (J/(K mol of atoms)) |
| --- | --- | --- | --- | --- | --- |
| 0 | 12.1290 | 36.7 | 0.0 | 0.0 | 0.000 |
| 50 | 12.1313 | 36.6 | 12.7 | 11.7 | 3.282 |
| 75 | 12.1367 | 36.6 | 22.0 | 20.7 | 6.162 |
| 100 | 12.1445 | 36.5 | 29.9 | 28.3 | 8.875 |
| 125 | 12.1547 | 36.3 | 36.3 | 34.4 | 11.240 |
| 150 | 12.1667 | 36.2 | 41.5 | 39.3 | 13.249 |
| 200 | 12.1944 | 35.9 | 49.0 | 46.2 | 16.373 |
| 250 | 12.2259 | 35.6 | 54.0 | 50.7 | 18.587 |
| 300 | 12.2598 | 35.2 | 57.5 | 53.7 | 20.167 |
| 350 | 12.2960 | 34.9 | 60.1 | 55.7 | 21.316 |
| 400 | 12.3337 | 34.6 | 62.1 | 57.1 | 22.172 |
| 450 | 12.3727 | 34.2 | 63.7 | 58.2 | 22.826 |
| 500 | 12.4124 | 33.8 | 65.1 | 59.0 | 23.339 |
| 600 | 12.4949 | 33.1 | 67.3 | 60.1 | 24.093 |
| 700 | 12.5806 | 32.4 | 69.2 | 60.8 | 24.626 |
| 800 | 12.6690 | 31.7 | 70.8 | 61.2 | 25.035 |
| 900 | 12.7601 | 31.0 | 72.4 | 61.5 | 25.370 |
| 1000 | 12.8535 | 30.3 | 73.9 | none | 25.659 |

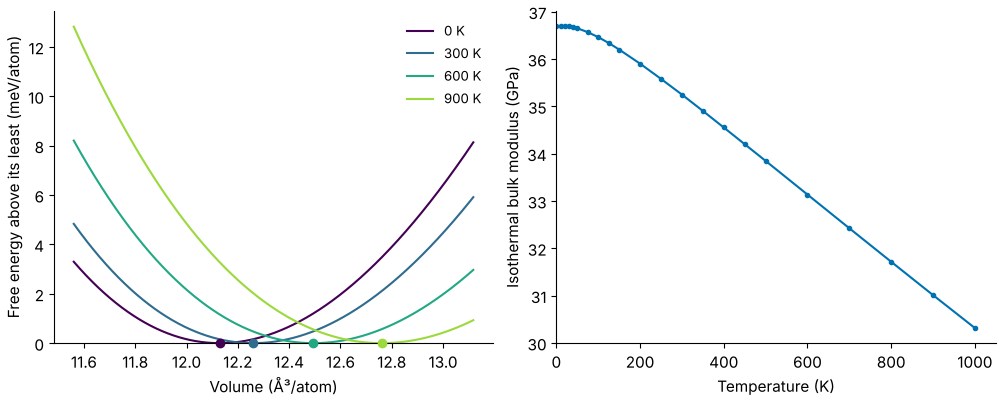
The fitted quasi-harmonic free energy of S91 against volume, each curve measured from its own lowest value, with a dot on each minimum that lies inside the range (left). The bulk modulus is the curvature at the minimum (right).

#### Error bars

The first-order calculation was repeated with a supercell of 272 atoms, a mesh of 8×8×2 and strains of ±1.0%. Its lowest mode is 0.39 THz. At 300 K the two runs give the following.

| Run | α along a (10⁻⁶/K) | along b | along c | α volume | γ = αBV/Cv | Static B (GPa) | Cp (J/(K mol of atoms)) | Entropy (J/(K mol of atoms)) |
| --- | --- | --- | --- | --- | --- | --- | --- | --- |
| Main | 23.84 | 18.47 | 10.86 | 53.65 | 0.74 | 37.98 | 20.06 | 21.38 |
| Repeated | 23.95 | 18.73 | 10.85 | 53.97 | 0.75 | 37.97 | 20.06 | 21.40 |

The fit over volume was repeated without an outer volume.

| Fit | B (GPa) | α volume (10⁻⁶/K) |
| --- | --- | --- |
| All volumes | 35.25 | 57.48 |
| Without the smallest | 34.86 | 58.03 |
| Without the largest | 35.11 | 57.68 |

The potential was tested against r²SCAN+rVV10 (with parallel spins, and U = 3.30 eV on Co and 2.70 eV on Mn, from the calculation of U) in a cell of 34 atoms of S91, at rest and with every atom moved at random by about 0.06 Å along each axis, one way and then the opposite way. The part of the forces that changes sign is harmonic, and the part that keeps its sign is anharmonic.

| Part | DFT's rms force (eV/Å) | The potential's over DFT's, by least squares | Rms miss |
| --- | --- | --- | --- |
| Harmonic | 1.3980 | 0.94 | 9% |
| Anharmonic | 0.4247 | 0.99 | 14% |

Scaling each set of constants to match DFT gives a further row. The expansion goes as the cubic constants over the square of the harmonic ones, γ as their plain ratio, B as the harmonic ones, and the entropy as −1.5R times their logarithm.

| Value | Source | Arithmetic | Change |
| --- | --- | --- | --- |
| Volume expansion, first order (10⁻⁶/K) | supercell, mesh and strain | 53.97 − 53.65 | 0.32 |
| Volume expansion, first order (10⁻⁶/K) | the two theories | 57.48 − 53.65 | 3.83 |
| Volume expansion, first order (10⁻⁶/K) | the overall force ratio to DFT | 53.65 × (0.94²/0.99 − 1) | −5.77 |
| Volume expansion, quasi-harmonic over volume (10⁻⁶/K) | the two theories | 53.65 − 57.48 | −3.83 |
| Volume expansion, quasi-harmonic over volume (10⁻⁶/K) | the fit's range | 58.03 − 57.48 | 0.55 |
| Volume expansion, quasi-harmonic over volume (10⁻⁶/K) | the overall force ratio to DFT | 57.48 × (0.94²/0.99 − 1) | −6.18 |
| Grüneisen parameter, αBV/Cv | supercell, mesh and strain | 0.75 − 0.74 | 0.01 |
| Grüneisen parameter, αBV/Cv | the two theories | 3.83 × 0.0138, which is BV/Cv in 10⁶ K | 0.05 |
| Grüneisen parameter, αBV/Cv | the overall force ratio to DFT | 0.74 × (0.94/0.99 − 1) | −0.04 |
| Cp (J/(K mol of atoms)) | supercell, mesh and strain | 20.06 − 20.06 | 0.00 |
| Cp (J/(K mol of atoms)) | the expansion's bar | 2 × 6.93/53.65 × 0.24, which is Cp − Cv | 0.06 |
| Vibrational entropy (J/(K mol of atoms)) | supercell, mesh and strain | 21.40 − 21.38 | 0.02 |
| Vibrational entropy (J/(K mol of atoms)) | the overall force ratio to DFT | 1.5R × ln 0.94 | −0.77 |
| Static bulk modulus (GPa) | supercell, mesh and strain | 37.97 − 37.98 | −0.01 |
| Static bulk modulus (GPa) | the overall force ratio to DFT | 37.98 × (1/0.94 − 1) | 2.42 |
| Bulk modulus, quasi-harmonic over volume (GPa) | the fit's range | 34.86 − 35.25 | −0.39 |
| Bulk modulus, quasi-harmonic over volume (GPa) | the overall force ratio to DFT | 35.25 × (1/0.94 − 1) | 2.25 |

A value's bar is the root of the sum of the squares of its changes, and at least one in the last place that is printed.

### The polymorph's values

| At 300 K | Value | Error bar | The bar covers |
| --- | --- | --- | --- |
| Volume expansion, first order (10⁻⁶/K) | 53.7 | ±6.9 | supercell, mesh and strain; the two theories; the overall force ratio to DFT |
| Volume expansion, quasi-harmonic over volume (10⁻⁶/K) | 57.5 | ±7.3 | the two theories; the fit's range; the overall force ratio to DFT |
| Grüneisen parameter, αBV/Cv | 0.74 | ±0.06 | supercell, mesh and strain; the two theories; the overall force ratio to DFT |
| Cp (J/(K mol of atoms)) | 20.06 | ±0.06 | supercell, mesh and strain; the expansion's bar |
| Vibrational entropy (J/(K mol of atoms)) | 21.38 | ±0.77 | supercell, mesh and strain; the overall force ratio to DFT |
| Static bulk modulus (GPa) | 38.0 | ±2.4 | supercell, mesh and strain; the overall force ratio to DFT |
| Bulk modulus, quasi-harmonic over volume (GPa) | 35.2 | ±2.3 | the fit's range; the overall force ratio to DFT |
| Cp (J/(g K)) | 0.721 | ±0.002 | supercell, mesh and strain; the expansion's bar |
| Debye temperature of the hot limit, from the mean square frequency (K) | 705 | not calculated | nothing |

The linear expansion of S91 at 300 K, to first order and in 10⁻⁶/K, is:

| Run | Along a | Along b | Along c | Least principal value | Middle | Greatest |
| --- | --- | --- | --- | --- | --- | --- |
| Main | 23.8 | 18.5 | 10.9 | 9.7 | 19.8 | 24.2 |
| Repeated with other settings | 23.9 | 18.7 | 10.9 | 9.7 | 19.9 | 24.3 |

As a test, six supercells were drawn from the harmonic phonons' own distribution of displacements, with zero-point motion. This is the rms force that the harmonic constants miss in them, as a share of the whole, at the first of 100, 300 and 600 K where it passes 40%. A large share need not shift an element's mean frequency much.

| T (K) | All atoms of S91 | F | Mn | Co |
| --- | --- | --- | --- | --- |
| 600 | 33% | 34% | 30% | 41% |

No bar covers anharmonicity beyond the quasi-harmonic level or the functional's error. The test against DFT enters only as overall ratios of the forces in a fixed cell, and strains nothing, so the potential's error can be far over these bars, most of all in the bulk modulus. The potential has no spins, so magnetic order, its heat capacity and its coupling to the lattice are left out. For Co in S91 41% of the rms force isn't harmonic at 600 K, so that element's motion is rough from there. No separate long-range electric term is added to the phonons, so the splitting of longitudinal from transverse optical modes is missing at Γ and rough near it. Values above room temperature assume that the phase survives.

## Thermal conductivity of the lattice of polymorph S91

The phonons here are calculated in the learned interatomic potential that was used for the structure search.

Phonons carry heat in two ways. Each mode travels as a particle until it is scattered, which gives κ = Σ c·v·v·τ/V from its heat capacity c, group velocity v and lifetime τ. Where branches lie closer together than their widths, heat also passes between them like a wave. That second part, the coherence, comes from the terms of the Green–Kubo formula that join two different branches at one wave vector, each weighted by a Lorentzian of their difference in frequency with the sum of their widths. It is negligible in simple crystals, but its share grows with temperature, and it can dominate in large or soft cells. Both need the modes' widths, and so the cubic part of the energy.

### Polymorph S91

The structure (34 atoms in the primitive cell) is at rest in the potential, and its harmonic constants come from a supercell of 408 atoms.

#### How anharmonic it is

Six supercells were drawn at each temperature from the harmonic phonons' own distribution of displacements, with zero-point motion and without modes under 0.3 THz. The measure is the rms of the force that the harmonic constants miss, over the rms of the whole force. Perturbation theory is taken here to be rough where that passes 0.4.

| T (K) | All atoms | F | Mn | Co |
| --- | --- | --- | --- | --- |
| 100 | 0.190 | 0.190 | 0.186 | 0.240 |
| 300 | 0.243 | 0.247 | 0.221 | 0.314 |
| 600 | 0.330 | 0.338 | 0.302 | 0.405 |

#### Third-order force constants

Each atom of the primitive cell was moved by ±0.03 Å along each axis, together with each atom within 4.90 Å of it, in a supercell of 272 atoms. That took 49,248 supercells. From the force F on a third atom, Φ = −[F(+,+) − F(+,−) − F(−,+) + F(−,−)]/(4h²), where h is the step. The constants were kept for the 25,774 ordered sets of three atoms, the first in the primitive cell, that all lie within that range of one another. They should not depend on the order of the three, and averaging over the orders changed them by 0.27%. They should also sum to zero over any one atom, since moving the whole crystal costs nothing. The cut-off breaks that rule slightly, and restoring it changed them by 1.61%.

#### Widths

A mode decays into two others, or merges with one, at a rate given by the golden rule, and its width is that rate over 2π. The sum runs over a mesh of 192 wave vectors, of which 98 are distinct, with tetrahedra for the conservation of energy. Natural isotopes add a width that doesn't depend on temperature. Widths here are full widths in THz, and a lifetime is τ = 1/(2π × width). These are the optical modes at Γ. The rule fails for a mode that is wider than its frequency, and overstates the isotopes' width in a flat branch. No separate long-range electric term is added to the phonons, so the splitting of longitudinal from transverse optical modes is missing at Γ and rough near it.

| Mode | THz | Width at 100 K | 300 K | 600 K | From isotopes | Lifetime at 300 K (ps) |
| --- | --- | --- | --- | --- | --- | --- |
| 4 | 1.32 | 0.0057 | 0.0231 | 0.0481 | 0.0000 | 6.89 |
| 5 | 1.57 | 0.0059 | 0.0234 | 0.0487 | 0.0000 | 6.79 |
| 6 | 1.67 | 0.0038 | 0.0172 | 0.0366 | 0.0000 | 9.26 |
| 7 | 1.80 | 0.0053 | 0.0228 | 0.0481 | 0.0000 | 6.98 |
| 8 | 2.06 | 0.0134 | 0.0557 | 0.1163 | 0.0000 | 2.86 |
| 9 | 2.31 | 0.0080 | 0.0371 | 0.0793 | 0.0000 | 4.28 |
| 10 | 2.55 | 0.0198 | 0.0838 | 0.1752 | 0.0000 | 1.90 |
| 11 | 2.83 | 0.0252 | 0.1043 | 0.2185 | 0.0000 | 1.53 |
| 12 | 3.08 | 0.0264 | 0.1097 | 0.2295 | 0.0000 | 1.45 |
| 13 | 3.37 | 0.0236 | 0.1033 | 0.2171 | 0.0000 | 1.54 |
| 14 | 3.59 | 0.0229 | 0.0998 | 0.2100 | 0.0000 | 1.59 |
| 15 | 3.65 | 0.0352 | 0.1470 | 0.3080 | 0.0000 | 1.08 |
| 16 | 3.68 | 0.0215 | 0.0917 | 0.1937 | 0.0000 | 1.74 |
| 17 | 3.76 | 0.0327 | 0.1472 | 0.3099 | 0.0000 | 1.08 |
| 18 | 4.00 | 0.0334 | 0.1350 | 0.2821 | 0.0000 | 1.18 |
| 19 | 4.25 | 0.0316 | 0.1313 | 0.2759 | 0.0000 | 1.21 |
| 20 | 4.36 | 0.0301 | 0.1184 | 0.2476 | 0.0000 | 1.34 |
| 21 | 4.41 | 0.0294 | 0.1178 | 0.2460 | 0.0000 | 1.35 |
| 22 | 4.60 | 0.0307 | 0.1285 | 0.2707 | 0.0000 | 1.24 |
| 23 | 4.66 | 0.0273 | 0.1138 | 0.2391 | 0.0000 | 1.40 |
| 24 | 4.71 | 0.0301 | 0.1174 | 0.2449 | 0.0000 | 1.36 |
| 25 | 5.15 | 0.0350 | 0.1363 | 0.2846 | 0.0000 | 1.17 |
| 26 | 5.39 | 0.0474 | 0.1732 | 0.3603 | 0.0000 | 0.919 |
| 27 | 5.52 | 0.0357 | 0.1435 | 0.3018 | 0.0000 | 1.11 |
| 28 | 5.60 | 0.0570 | 0.2078 | 0.4320 | 0.0000 | 0.766 |
| 29 | 5.83 | 0.0375 | 0.1459 | 0.3066 | 0.0000 | 1.09 |
| 30 | 5.95 | 0.0287 | 0.1097 | 0.2292 | 0.0000 | 1.45 |
| 31 | 6.06 | 0.0442 | 0.1832 | 0.3917 | 0.0000 | 0.869 |
| 32 | 6.20 | 0.0361 | 0.1449 | 0.3063 | 0.0000 | 1.10 |
| 33 | 6.32 | 0.0360 | 0.1346 | 0.2811 | 0.0000 | 1.18 |
| 34 | 6.38 | 0.0461 | 0.1870 | 0.3969 | 0.0000 | 0.851 |
| 35 | 6.53 | 0.0506 | 0.1880 | 0.3937 | 0.0000 | 0.847 |
| 36 | 6.59 | 0.0582 | 0.2135 | 0.4470 | 0.0000 | 0.745 |
| 37 | 6.80 | 0.0534 | 0.1983 | 0.4175 | 0.0000 | 0.803 |
| 38 | 6.96 | 0.0446 | 0.1687 | 0.3559 | 0.0000 | 0.943 |
| 39 | 7.00 | 0.0912 | 0.2907 | 0.5964 | 0.0000 | 0.548 |
| 40 | 7.26 | 0.0617 | 0.2056 | 0.4254 | 0.0000 | 0.774 |
| 41 | 7.38 | 0.0419 | 0.1555 | 0.3282 | 0.0000 | 1.02 |
| 42 | 7.42 | 0.0498 | 0.1836 | 0.3879 | 0.0000 | 0.867 |
| 43 | 7.55 | 0.0596 | 0.1921 | 0.3958 | 0.0000 | 0.828 |
| 44 | 7.65 | 0.0533 | 0.1871 | 0.3909 | 0.0000 | 0.851 |
| 45 | 7.74 | 0.0567 | 0.1955 | 0.4079 | 0.0000 | 0.814 |
| 46 | 7.79 | 0.0616 | 0.2032 | 0.4204 | 0.0000 | 0.783 |
| 47 | 8.25 | 0.0622 | 0.2204 | 0.4614 | 0.0000 | 0.722 |
| 48 | 8.29 | 0.0484 | 0.1642 | 0.3428 | 0.0000 | 0.969 |
| 49 | 8.45 | 0.0579 | 0.1972 | 0.4120 | 0.0000 | 0.807 |
| 50 | 8.52 | 0.0501 | 0.1604 | 0.3306 | 0.0000 | 0.992 |
| 51 | 8.63 | 0.0597 | 0.1833 | 0.3770 | 0.0000 | 0.868 |
| 52 | 8.79 | 0.0493 | 0.1460 | 0.2987 | 0.0000 | 1.09 |
| 53 | 9.02 | 0.0461 | 0.1375 | 0.2816 | 0.0000 | 1.16 |
| 54 | 9.24 | 0.0492 | 0.1476 | 0.3020 | 0.0000 | 1.08 |
| 55 | 9.25 | 0.0439 | 0.1308 | 0.2675 | 0.0000 | 1.22 |
| 56 | 9.33 | 0.0453 | 0.1379 | 0.2840 | 0.0000 | 1.15 |
| 57 | 9.45 | 0.0536 | 0.1541 | 0.3140 | 0.0000 | 1.03 |
| 58 | 9.61 | 0.0406 | 0.1255 | 0.2592 | 0.0000 | 1.27 |
| 59 | 9.67 | 0.0406 | 0.1324 | 0.2775 | 0.0000 | 1.20 |
| 60 | 9.80 | 0.0844 | 0.2412 | 0.4900 | 0.0000 | 0.660 |
| 61 | 10.08 | 0.0914 | 0.2448 | 0.4923 | 0.0000 | 0.650 |
| 62 | 10.11 | 0.0494 | 0.1421 | 0.2920 | 0.0000 | 1.12 |
| 63 | 10.39 | 0.1027 | 0.2718 | 0.5463 | 0.0000 | 0.585 |
| 64 | 10.46 | 0.1483 | 0.3984 | 0.8048 | 0.0000 | 0.399 |
| 65 | 10.53 | 0.0977 | 0.2661 | 0.5388 | 0.0000 | 0.598 |
| 66 | 10.67 | 0.0819 | 0.2249 | 0.4557 | 0.0000 | 0.708 |
| 67 | 10.83 | 0.1770 | 0.4564 | 0.9148 | 0.0000 | 0.349 |
| 68 | 10.95 | 0.0924 | 0.2489 | 0.5035 | 0.0000 | 0.639 |
| 69 | 11.12 | 0.1679 | 0.4357 | 0.8741 | 0.0000 | 0.365 |
| 70 | 11.20 | 0.1276 | 0.3523 | 0.7166 | 0.0000 | 0.452 |
| 71 | 11.33 | 0.1754 | 0.4512 | 0.9033 | 0.0000 | 0.353 |
| 72 | 11.39 | 0.1512 | 0.3987 | 0.8041 | 0.0000 | 0.399 |
| 73 | 11.66 | 0.1800 | 0.4789 | 0.9652 | 0.0000 | 0.332 |
| 74 | 11.74 | 0.1865 | 0.4713 | 0.9403 | 0.0000 | 0.338 |
| 75 | 11.93 | 0.1660 | 0.4305 | 0.8639 | 0.0000 | 0.370 |
| 76 | 12.17 | 0.1451 | 0.3610 | 0.7178 | 0.0000 | 0.441 |
| 77 | 15.12 | 0.1848 | 0.3989 | 0.7686 | 0.0000 | 0.399 |
| 78 | 15.17 | 0.1637 | 0.3476 | 0.6681 | 0.0000 | 0.458 |
| 79 | 15.30 | 0.1573 | 0.3343 | 0.6423 | 0.0000 | 0.476 |
| 80 | 15.39 | 0.1703 | 0.3731 | 0.7221 | 0.0000 | 0.427 |
| 81 | 15.63 | 0.1713 | 0.3993 | 0.7849 | 0.0000 | 0.399 |
| 82 | 15.79 | 0.1698 | 0.3617 | 0.6956 | 0.0000 | 0.440 |
| 83 | 16.30 | 0.2177 | 0.4247 | 0.7991 | 0.0000 | 0.375 |
| 84 | 17.03 | 0.1843 | 0.3550 | 0.6682 | 0.0000 | 0.448 |
| 85 | 17.70 | 0.1714 | 0.3070 | 0.5660 | 0.0000 | 0.518 |
| 86 | 17.78 | 0.1389 | 0.2467 | 0.4534 | 0.0000 | 0.645 |
| 87 | 17.95 | 0.1296 | 0.2314 | 0.4251 | 0.0000 | 0.688 |
| 88 | 17.99 | 0.1782 | 0.3028 | 0.5500 | 0.0000 | 0.526 |
| 89 | 18.05 | 0.1550 | 0.2690 | 0.4910 | 0.0000 | 0.592 |
| 90 | 18.19 | 0.1703 | 0.3041 | 0.5578 | 0.0000 | 0.523 |
| 91 | 18.35 | 0.1559 | 0.2688 | 0.4896 | 0.0000 | 0.592 |
| 92 | 18.42 | 0.1490 | 0.2663 | 0.4894 | 0.0000 | 0.598 |
| 93 | 18.50 | 0.2226 | 0.3818 | 0.6945 | 0.0000 | 0.417 |
| 94 | 18.63 | 0.1863 | 0.3224 | 0.5868 | 0.0000 | 0.494 |
| 95 | 18.75 | 0.2029 | 0.3664 | 0.6733 | 0.0000 | 0.434 |
| 96 | 19.02 | 0.1030 | 0.1843 | 0.3375 | 0.0000 | 0.863 |
| 97 | 19.18 | 0.1543 | 0.2733 | 0.4988 | 0.0000 | 0.582 |
| 98 | 19.57 | 0.1172 | 0.2108 | 0.3860 | 0.0000 | 0.755 |
| 99 | 22.12 | 0.0718 | 0.1125 | 0.1977 | 0.0000 | 1.41 |
| 100 | 22.52 | 0.0529 | 0.0823 | 0.1439 | 0.0000 | 1.93 |
| 101 | 22.74 | 0.0451 | 0.0698 | 0.1220 | 0.0000 | 2.28 |
| 102 | 22.92 | 0.0783 | 0.1246 | 0.2190 | 0.0000 | 1.28 |

Over the whole mesh at 300 K, with the branches numbered by frequency and the means weighted by heat capacity:

| Branch | Mean THz | Heat capacity (kJ/(m³ K)) | Mean speed (km/s) | Mean width (THz) | Particle conductivity (mW/(m K)) |
| --- | --- | --- | --- | --- | --- |
| 1 | 1.39 | 33.6 | 1.261 | 0.0426 | 246.4 |
| 2 | 1.78 | 33.5 | 1.554 | 0.0347 | 328.9 |
| 3 | 2.03 | 33.4 | 1.488 | 0.0367 | 213.3 |
| 4 | 2.22 | 33.5 | 1.336 | 0.0445 | 123.4 |
| 5 | 2.38 | 33.5 | 1.296 | 0.0500 | 111.5 |
| 6 | 2.54 | 33.4 | 1.062 | 0.0551 | 63.5 |
| 7 | 2.70 | 33.4 | 0.938 | 0.0577 | 43.2 |
| 8 | 2.82 | 33.3 | 0.984 | 0.0615 | 42.6 |
| 9 | 2.96 | 33.3 | 0.935 | 0.0666 | 33.0 |
| 10 | 3.08 | 33.2 | 0.945 | 0.0701 | 34.4 |
| 11 | 3.25 | 33.1 | 0.766 | 0.0793 | 17.8 |
| 12 | 3.38 | 33.1 | 0.730 | 0.0850 | 16.3 |
| 13 | 3.52 | 33.0 | 0.588 | 0.0886 | 9.4 |
| 14 | 3.66 | 32.9 | 0.585 | 0.0926 | 8.3 |
| 15 | 3.76 | 32.9 | 0.455 | 0.0969 | 4.9 |
| 16 | 3.87 | 32.8 | 0.482 | 0.1036 | 5.1 |
| 17 | 4.00 | 32.8 | 0.471 | 0.1021 | 4.6 |
| 18 | 4.10 | 32.7 | 0.517 | 0.1070 | 5.5 |
| 19 | 4.25 | 32.6 | 0.540 | 0.1088 | 5.5 |
| 20 | 4.38 | 32.5 | 0.464 | 0.1115 | 4.1 |
| 21 | 4.50 | 32.5 | 0.454 | 0.1122 | 3.8 |
| 22 | 4.63 | 32.4 | 0.440 | 0.1204 | 3.3 |
| 23 | 4.77 | 32.3 | 0.518 | 0.1205 | 4.7 |
| 24 | 4.93 | 32.2 | 0.664 | 0.1266 | 7.1 |
| 25 | 5.12 | 32.1 | 0.505 | 0.1295 | 3.9 |
| 26 | 5.32 | 31.9 | 0.545 | 0.1386 | 4.4 |
| 27 | 5.51 | 31.8 | 0.515 | 0.1424 | 3.9 |
| 28 | 5.67 | 31.7 | 0.483 | 0.1414 | 3.4 |
| 29 | 5.83 | 31.5 | 0.383 | 0.1392 | 2.1 |
| 30 | 5.94 | 31.5 | 0.443 | 0.1390 | 2.9 |
| 31 | 6.07 | 31.4 | 0.418 | 0.1525 | 2.3 |
| 32 | 6.20 | 31.2 | 0.377 | 0.1579 | 1.8 |
| 33 | 6.32 | 31.1 | 0.411 | 0.1665 | 2.1 |
| 34 | 6.44 | 31.1 | 0.363 | 0.1719 | 1.5 |
| 35 | 6.58 | 30.9 | 0.433 | 0.1841 | 2.0 |
| 36 | 6.71 | 30.8 | 0.386 | 0.1940 | 1.7 |
| 37 | 6.84 | 30.7 | 0.400 | 0.1888 | 1.8 |
| 38 | 6.96 | 30.6 | 0.463 | 0.1960 | 2.3 |
| 39 | 7.08 | 30.5 | 0.474 | 0.2017 | 2.2 |
| 40 | 7.21 | 30.4 | 0.355 | 0.2002 | 1.2 |
| 41 | 7.32 | 30.3 | 0.368 | 0.2021 | 1.4 |
| 42 | 7.45 | 30.2 | 0.326 | 0.2159 | 0.9 |
| 43 | 7.57 | 30.0 | 0.372 | 0.2048 | 1.3 |
| 44 | 7.70 | 29.9 | 0.335 | 0.2124 | 1.0 |
| 45 | 7.85 | 29.8 | 0.326 | 0.2235 | 0.9 |
| 46 | 8.00 | 29.6 | 0.383 | 0.2037 | 1.4 |
| 47 | 8.15 | 29.5 | 0.326 | 0.2023 | 1.0 |
| 48 | 8.26 | 29.4 | 0.316 | 0.2001 | 1.0 |
| 49 | 8.38 | 29.3 | 0.292 | 0.2096 | 0.7 |
| 50 | 8.48 | 29.1 | 0.238 | 0.2076 | 0.6 |
| 51 | 8.60 | 29.0 | 0.363 | 0.1905 | 1.3 |
| 52 | 8.72 | 28.9 | 0.295 | 0.1997 | 0.8 |
| 53 | 8.98 | 28.6 | 0.433 | 0.1755 | 2.1 |
| 54 | 9.08 | 28.5 | 0.425 | 0.1685 | 1.9 |
| 55 | 9.19 | 28.4 | 0.397 | 0.1780 | 1.7 |
| 56 | 9.30 | 28.3 | 0.362 | 0.1886 | 1.3 |
| 57 | 9.42 | 28.1 | 0.461 | 0.1981 | 1.9 |
| 58 | 9.53 | 28.0 | 0.394 | 0.1933 | 1.5 |
| 59 | 9.63 | 27.9 | 0.329 | 0.1854 | 1.1 |
| 60 | 9.76 | 27.8 | 0.404 | 0.1930 | 1.6 |
| 61 | 9.91 | 27.6 | 0.461 | 0.2004 | 2.1 |
| 62 | 10.03 | 27.5 | 0.335 | 0.2140 | 1.0 |
| 63 | 10.16 | 27.3 | 0.480 | 0.2634 | 1.5 |
| 64 | 10.29 | 27.2 | 0.422 | 0.3042 | 1.0 |
| 65 | 10.39 | 27.1 | 0.408 | 0.2630 | 1.3 |
| 66 | 10.51 | 26.9 | 0.547 | 0.2873 | 1.8 |
| 67 | 10.66 | 26.8 | 0.347 | 0.2660 | 0.9 |
| 68 | 10.83 | 26.5 | 0.660 | 0.3198 | 2.3 |
| 69 | 10.96 | 26.4 | 0.566 | 0.3442 | 1.7 |
| 70 | 11.07 | 26.3 | 0.562 | 0.3502 | 1.6 |
| 71 | 11.20 | 26.1 | 0.544 | 0.3665 | 1.4 |
| 72 | 11.31 | 26.0 | 0.532 | 0.3637 | 1.3 |
| 73 | 11.46 | 25.8 | 0.585 | 0.3688 | 1.5 |
| 74 | 11.70 | 25.5 | 0.540 | 0.3990 | 1.2 |
| 75 | 11.92 | 25.3 | 0.323 | 0.3663 | 0.5 |
| 76 | 12.27 | 24.8 | 0.256 | 0.3847 | 0.3 |
| 77 | 15.04 | 21.4 | 0.296 | 0.4042 | 0.3 |
| 78 | 15.29 | 21.1 | 0.363 | 0.4263 | 0.5 |
| 79 | 15.63 | 20.6 | 0.627 | 0.4226 | 1.4 |
| 80 | 15.85 | 20.4 | 0.674 | 0.4282 | 1.5 |
| 81 | 16.02 | 20.1 | 0.586 | 0.4575 | 1.1 |
| 82 | 16.22 | 19.9 | 0.627 | 0.4478 | 1.2 |
| 83 | 16.49 | 19.6 | 0.782 | 0.4250 | 1.8 |
| 84 | 16.96 | 19.0 | 0.626 | 0.3319 | 1.4 |
| 85 | 17.15 | 18.8 | 1.003 | 0.3080 | 4.1 |
| 86 | 17.42 | 18.4 | 0.824 | 0.2820 | 4.0 |
| 87 | 17.69 | 18.1 | 1.038 | 0.2599 | 5.2 |
| 88 | 17.85 | 17.9 | 1.010 | 0.2594 | 4.8 |
| 89 | 18.02 | 17.7 | 0.881 | 0.2663 | 4.0 |
| 90 | 18.17 | 17.5 | 0.756 | 0.2915 | 2.7 |
| 91 | 18.35 | 17.3 | 0.455 | 0.3314 | 0.8 |
| 92 | 18.48 | 17.1 | 0.546 | 0.3269 | 1.5 |
| 93 | 18.65 | 16.9 | 0.402 | 0.3607 | 0.5 |
| 94 | 18.90 | 16.7 | 0.667 | 0.3502 | 1.5 |
| 95 | 19.11 | 16.4 | 0.815 | 0.3341 | 2.5 |
| 96 | 19.59 | 15.8 | 1.493 | 0.2548 | 8.4 |
| 97 | 19.74 | 15.7 | 1.415 | 0.2612 | 7.3 |
| 98 | 20.28 | 15.1 | 1.316 | 0.2523 | 6.5 |
| 99 | 22.12 | 13.1 | 0.290 | 0.0877 | 0.9 |
| 100 | 22.39 | 12.8 | 0.454 | 0.0835 | 2.1 |
| 101 | 22.70 | 12.5 | 0.472 | 0.0811 | 2.2 |
| 102 | 23.14 | 12.1 | 0.476 | 0.0818 | 2.1 |

The heat capacity comes to 2.75 MJ/(m³ K), and the last column to 1.50 W/(m K). The mean mode moves at 0.58 km/s and has a width of 0.20 THz, against a mean spacing between branches of 23.42/102 = 0.23 THz. Weighted by the particle conductivity, the median speed is 2.22 km/s, the median lifetime 5.2 ps and the median mean free path 13 nm.

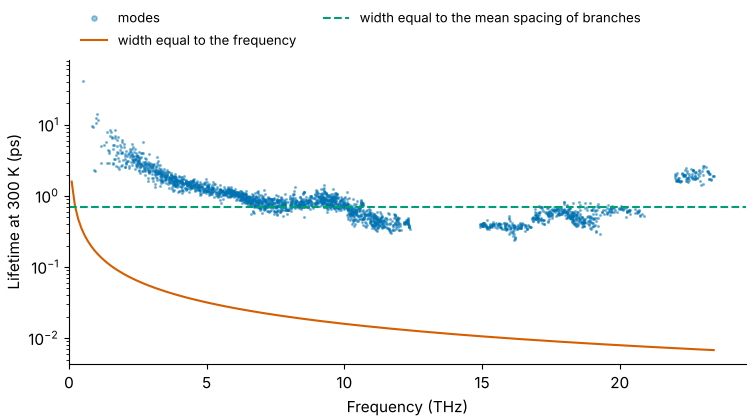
The lifetimes at 300 K of 2,500 modes of S91, picked at random from the mesh's distinct wave vectors. Modes below the dashed line overlap their neighbours, as do some above it where branches crowd. Below the solid line a mode would hardly oscillate, and none of those drawn lies there.

#### The conductivity

Conductivities are in W/(m K). x, y and z are the Cartesian axes in which the conventional cell's unit vectors are a = (1.000, 0.000, 0.000), b = (0.019, 1.000, 0.000), c = (0.070, 0.122, 0.990).

| T (K) | xx | yy | zz | yz | xz | xy | Mean as particles | Mean between branches | Mean in total | Width ÷ frequency, capped at 100%, mean by heat capacity |
| --- | --- | --- | --- | --- | --- | --- | --- | --- | --- | --- |
| 50 | 19.244 | 23.234 | 8.237 | 0.594 | −0.069 | −2.888 | 16.888 | 0.017 | 16.905 | 0.2% |
| 100 | 6.430 | 7.678 | 2.956 | 0.208 | −0.008 | −0.981 | 5.565 | 0.123 | 5.688 | 0.7% |
| 150 | 3.907 | 4.594 | 1.957 | 0.121 | 0.005 | −0.582 | 3.235 | 0.251 | 3.486 | 1.1% |
| 200 | 2.958 | 3.422 | 1.601 | 0.084 | 0.012 | −0.427 | 2.305 | 0.355 | 2.660 | 1.6% |
| 300 | 2.183 | 2.459 | 1.336 | 0.050 | 0.020 | −0.294 | 1.497 | 0.495 | 1.993 | 2.4% |
| 400 | 1.836 | 2.031 | 1.231 | 0.035 | 0.023 | −0.233 | 1.122 | 0.578 | 1.699 | 3.2% |
| 500 | 1.633 | 1.783 | 1.173 | 0.026 | 0.025 | −0.197 | 0.899 | 0.630 | 1.530 | 4.0% |
| 600 | 1.498 | 1.620 | 1.135 | 0.021 | 0.025 | −0.172 | 0.751 | 0.667 | 1.418 | 4.8% |
| 750 | 1.363 | 1.458 | 1.098 | 0.015 | 0.025 | −0.147 | 0.602 | 0.704 | 1.306 | 6.0% |
| 900 | 1.273 | 1.351 | 1.072 | 0.012 | 0.023 | −0.129 | 0.503 | 0.729 | 1.232 | 7.2% |

At 300 K the principal values are 1.33, 2.00 and 2.65, and the terms between branches give 25% of the mean. From 300 to 600 K the mean goes as T to the power −0.49, where particles with a classical heat capacity would give −1. The value at 50 K hangs on few modes, and is the least sure.

With the heat capacity C, the mean conductivity gives the diffusivity κ/C, which sets how fast a change of temperature spreads, and the effusivity √(κC), which sets how much heat a surface takes up.

| T (K) | κ (W/(m K)) | C (MJ/(m³ K)) | Diffusivity (mm²/s) | Effusivity (W √s/(m² K)) |
| --- | --- | --- | --- | --- |
| 100 | 5.69 | 1.21 | 4.69 | 2630 |
| 300 | 1.99 | 2.75 | 0.726 | 2340 |
| 600 | 1.42 | 3.24 | 0.438 | 2140 |

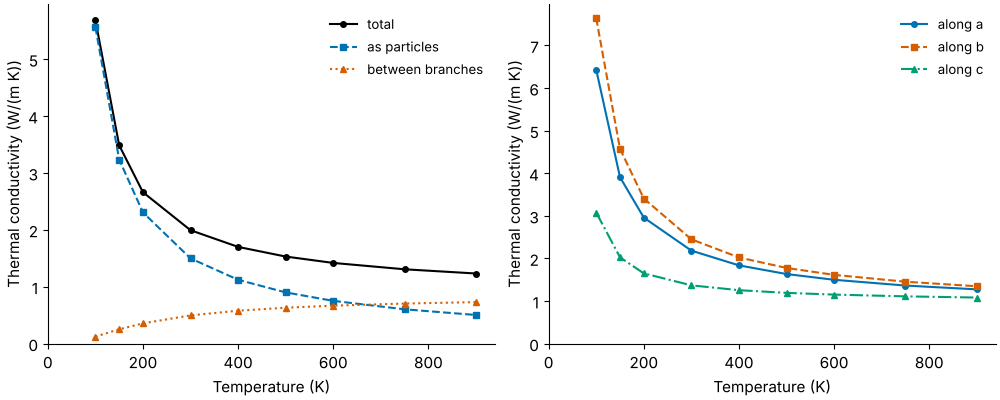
The lattice's thermal conductivity of S91, from the first run (on a mesh, with Lorentzian lines), as the mean over directions with its two parts (left), and in total along the conventional cell's axes (right).

#### Which phonons carry it

| Frequency (THz) | Particle conductivity at 300 K (mW/(m K)) |
| --- | --- |
| 0.00 to 1.17 | 439.3 |
| 1.17 to 2.34 | 591.7 |
| 2.34 to 3.51 | 244.8 |
| 3.51 to 4.68 | 52.2 |
| 4.68 to 5.86 | 30.1 |
| 5.86 to 7.03 | 18.7 |
| 7.03 to 8.20 | 11.0 |
| 8.20 to 9.37 | 12.0 |
| 9.37 to 10.54 | 14.0 |
| 10.54 to 11.71 | 11.8 |
| 11.71 to 12.88 | 1.2 |
| 12.88 to 14.05 | 0.0 |
| 14.05 to 15.23 | 0.3 |
| 15.23 to 16.40 | 6.1 |
| 16.40 to 17.57 | 12.5 |
| 17.57 to 18.74 | 17.9 |
| 18.74 to 19.91 | 18.3 |
| 19.91 to 21.08 | 8.1 |
| 21.08 to 22.25 | 1.0 |
| 22.25 to 23.42 | 6.2 |

| Mean free path up to (nm) | Share of the particle conductivity |
| --- | --- |
| 0.24 | 0.7% |
| 0.48 | 3.9% |
| 0.96 | 9.8% |
| 1.9 | 16.7% |
| 3.9 | 24.5% |
| 7.7 | 40.3% |
| 15 | 55.3% |
| 31 | 74.7% |
| 62 | 88.3% |
| 124 | 97.5% |

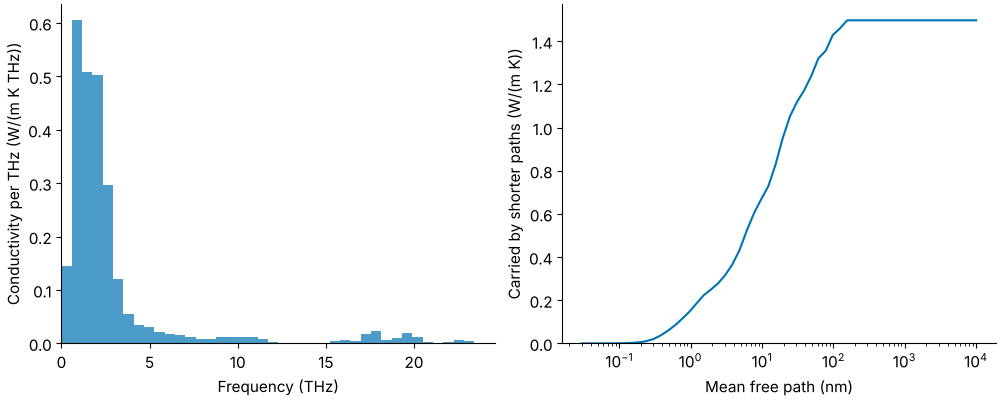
Which phonons of S91 carry the particle part of the conductivity at 300 K, by frequency (left) and accumulated over mean free path (right). Half of it comes from under 1.8 THz, and half from paths shorter than 13 nm.

Walls a distance L apart add a rate of about v/L to each mode. This is the mean conductivity with them, taking the terms between branches as unchanged, beside that of an isotopically pure crystal.

| T (K) | Large crystal | L = 10 nm | L = 30 nm | L = 100 nm | L = 1,000 nm | No isotopes |
| --- | --- | --- | --- | --- | --- | --- |
| 100 | 5.69 | 1.25 | 2.16 | 3.39 | 5.16 | 5.69 |
| 300 | 1.99 | 1.22 | 1.50 | 1.75 | 1.96 | 1.99 |
| 600 | 1.42 | 1.14 | 1.26 | 1.35 | 1.41 | 1.42 |

#### Convergence

At 300 K, as means over directions in W/(m K):

| Run | Wave vectors | Range of the constants (Å) | As particles | Between branches | Total |
| --- | --- | --- | --- | --- | --- |
| Main | 192 | 4.90 | 1.497 | 0.495 | 1.993 |
| Coarser mesh | 60 | 4.90 | 1.244 | 0.498 | 1.743 |
| Coarser mesh and shorter range | 60 | 4.02 | 1.105 | 0.507 | 1.612 |

The bar below also uses the test against r²SCAN+rVV10 that was made for the thermal expansion, in which the potential's harmonic forces were 0.94 times DFT's, and its anharmonic ones 0.99 times.

The runs' differences give an error bar on the mean at 300 K. Where the finer mesh gives more, what a mesh misses is taken to go as its spacing. The particle part goes as the harmonic constants to the power 3.5, over the square of the cubic ones, and the coherence roughly as the root of the harmonic ones. Scaling each set to match DFT's forces gives the last two rows.

| Source | Arithmetic | Change (W/(m K)) |
| --- | --- | --- |
| Mesh, carried on to an endless one | (1.993 − 1.743)/(∛(192/60) − 1) | 0.528 |
| Range of the constants | 1.612 − 1.743 | −0.131 |
| The potential against DFT, in the particle part | 1.497 × (0.99²/0.94^3.5 − 1) | 0.325 |
| The potential against DFT, in the coherence | 0.495 × (1/√0.94 − 1) | 0.016 |

The root of the sum of their squares is 0.634 W/(m K).

A finite mesh misses the longest sound waves, and relaxation times treat collisions that keep the crystal momentum as if they resisted the flow. Both tend to make the value too low, and leaving out four-phonon scattering and defects makes it too high.

### The polymorph's values

At 300 K the mean is 2.0 ± 0.6 W/(m K). That bar is the mean's alone, and covers the mesh and the range of the third-order constants, and the potential's difference from DFT. It doesn't cover the harmonic supercell's size, four-phonon scattering, the shift of frequencies with temperature or defects, which may matter more.

At 300 K S91 conducts 2.18, 2.45 and 1.37 W/(m K) along its conventional axes a, b and c. Half of its particle part comes from mean free paths under 13 nm, and grains of 30 nm would bring the mean down to 1.50 W/(m K).

In S91 a coarser mesh changes the value at 300 K by −13%, so it isn't converged to better than that. The potential has no spins, so magnetic order, its heat capacity and its coupling to the lattice are left out. For Co in S91 41% of the rms force isn't harmonic at 600 K, so that element's motion is rough from there. No separate long-range electric term is added to the phonons, so the splitting of longitudinal from transverse optical modes is missing at Γ and rough near it. The values are for a perfect crystal, and assume that the phase survives at each temperature.



## Powder patterns and thermal motion of polymorph S91

DFT here is VASP in r²SCAN+rVV10.

The phonons here are calculated in the learned interatomic potential that was used for the structure search.

A powder pattern is how a laboratory would recognise the phase. The lines' places follow from the cell by Bragg's law, λ = 2d sin θ, and their strengths from the structure factor F = Σ f·exp(−2π² g·U·g)·exp(2πi g·r), summed over the atoms. Here g is the reciprocal vector of length 1/d, r an atom's place, U its tensor of mean square displacements, and f its scattering strength. For X-rays f starts at the atomic number and falls with sin θ/λ, and for neutrons it's a fixed length, which doesn't grow with the atomic number. Both come from standard tables for neutral, natural atoms. The wavelength is set to λ = 1.5406 Å (copper Kα₁) throughout.

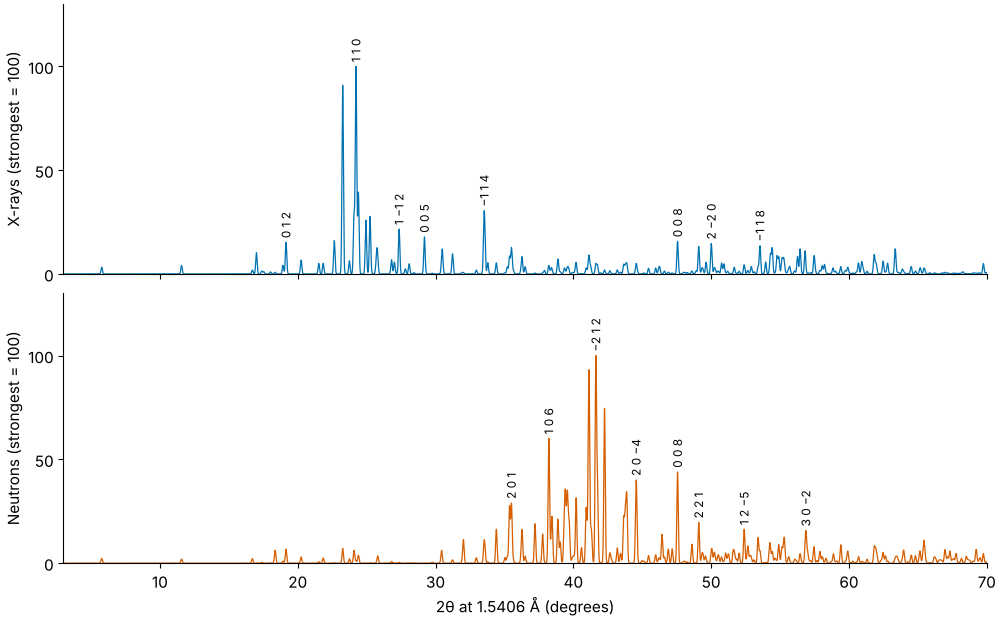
The calculated powder pattern of S91, for X-rays (top) and neutrons (bottom). Lines are given a full width of 0.12°, and some strong peaks are labelled, in the conventional cell of S91, by the reflection that adds the most at their top.

### Polymorph S91

DFT's static cell, in P1, has a = 5.024, b = 5.304 and c = 15.373 Å, with α = 82.8°, β = 85.3° and γ = 89.1°. The thermal strain comes from the learned potential's phonons in twelve strained cells. To first order it is the elastic compliance times Σ E·γ/V, where E is a mode's energy with its zero-point part, γ its Grüneisen tensor and V the volume. At 300 K that gives 0.93%, 0.73% and 0.52% along a, b and c. The cell then has a = 5.071, b = 5.342 and c = 15.453 Å, with α = 82.9°, β = 85.2° and γ = 89.0°, which is 2.2% larger in volume. The fractional coordinates are left as DFT's.

#### Thermal motion

An atom of mass m has U = Σ E·e·e*/(m·ω²), averaged over the mesh's wave vectors and summed over the branches, where E is a mode's energy with its zero-point part and e the atom's part of its eigenvector. These come from the learned potential's harmonic phonons, on a mesh of 12×12×4. A finite mesh misses a little of the longest waves' motion. At 300 K the distinct sites have the following, in Å², with B = 8π²U for the mean.

| Element and Wyckoff letter | x | y | z | Least U | Middle | Greatest | Mean U | B |
| --- | --- | --- | --- | --- | --- | --- | --- | --- |
| F a | 0.3141 | 0.2605 | 0.2463 | 0.0061 | 0.0151 | 0.0193 | 0.0135 | 1.06 |
| F a | 0.2979 | 0.4975 | 0.7611 | 0.0071 | 0.0138 | 0.0150 | 0.0119 | 0.94 |
| F a | 0.2134 | 0.7413 | 0.2265 | 0.0063 | 0.0131 | 0.0187 | 0.0127 | 1.00 |
| F a | 0.4220 | 0.9599 | 0.7497 | 0.0062 | 0.0118 | 0.0196 | 0.0125 | 0.99 |
| F a | 0.0980 | 0.5495 | 0.5251 | 0.0079 | 0.0121 | 0.0287 | 0.0162 | 1.28 |
| F a | 0.1816 | 0.1264 | 0.8995 | 0.0068 | 0.0127 | 0.0186 | 0.0127 | 1.00 |
| F a | 0.9446 | 0.1306 | 0.1290 | 0.0068 | 0.0126 | 0.0207 | 0.0134 | 1.06 |
| F a | 0.7729 | 0.2218 | 0.4984 | 0.0077 | 0.0181 | 0.0328 | 0.0195 | 1.54 |
| F a | 0.2289 | 0.9964 | 0.5307 | 0.0073 | 0.0193 | 0.0361 | 0.0209 | 1.65 |
| F a | 0.7675 | 0.9479 | 0.9959 | 0.0067 | 0.0140 | 0.0206 | 0.0138 | 1.09 |
| F a | 0.3543 | 0.2997 | 0.0330 | 0.0067 | 0.0139 | 0.0196 | 0.0134 | 1.06 |
| F a | 0.3844 | 0.5433 | 0.3726 | 0.0070 | 0.0100 | 0.0162 | 0.0110 | 0.87 |
| F a | 0.6094 | 0.6802 | 0.5061 | 0.0063 | 0.0133 | 0.0206 | 0.0134 | 1.06 |
| F a | 0.8867 | 0.4262 | 0.9853 | 0.0061 | 0.0123 | 0.0167 | 0.0117 | 0.93 |
| F a | 0.7669 | 0.3655 | 0.8080 | 0.0063 | 0.0124 | 0.0176 | 0.0121 | 0.96 |
| F a | 0.7465 | 0.6654 | 0.6631 | 0.0070 | 0.0103 | 0.0160 | 0.0111 | 0.87 |
| F a | 0.7920 | 0.3538 | 0.2838 | 0.0063 | 0.0127 | 0.0152 | 0.0114 | 0.90 |
| F a | 0.0288 | 0.9013 | 0.3866 | 0.0065 | 0.0119 | 0.0224 | 0.0136 | 1.07 |
| F a | 0.9427 | 0.2080 | 0.6549 | 0.0070 | 0.0116 | 0.0184 | 0.0123 | 0.97 |
| F a | 0.4730 | 0.6685 | 0.8914 | 0.0064 | 0.0127 | 0.0182 | 0.0125 | 0.98 |
| F a | 0.6181 | 0.5565 | 0.1400 | 0.0065 | 0.0132 | 0.0196 | 0.0131 | 1.04 |
| F a | 0.5022 | 0.0190 | 0.3875 | 0.0091 | 0.0166 | 0.0185 | 0.0148 | 1.17 |
| F a | 0.4591 | 0.3110 | 0.6235 | 0.0083 | 0.0164 | 0.0205 | 0.0151 | 1.19 |
| F a | 0.6873 | 0.8293 | 0.2563 | 0.0059 | 0.0146 | 0.0221 | 0.0142 | 1.12 |
| F a | 0.8895 | 0.8424 | 0.7990 | 0.0071 | 0.0147 | 0.0168 | 0.0129 | 1.02 |
| F a | 0.2345 | 0.8259 | 0.0429 | 0.0061 | 0.0122 | 0.0174 | 0.0119 | 0.94 |
| Mn a | 0.5009 | 0.5445 | 0.2547 | 0.0051 | 0.0052 | 0.0062 | 0.0055 | 0.43 |
| Mn a | 0.3014 | 0.8007 | 0.4521 | 0.0054 | 0.0061 | 0.0103 | 0.0073 | 0.57 |
| Mn a | 0.7647 | 0.4195 | 0.5778 | 0.0054 | 0.0066 | 0.0091 | 0.0071 | 0.56 |
| Mn a | 0.0608 | 0.1257 | 0.0142 | 0.0051 | 0.0058 | 0.0059 | 0.0056 | 0.44 |
| Mn a | 0.5982 | 0.6655 | 0.7784 | 0.0050 | 0.0059 | 0.0063 | 0.0057 | 0.45 |
| Co a | 0.0966 | 0.1703 | 0.7720 | 0.0060 | 0.0070 | 0.0086 | 0.0072 | 0.57 |
| Co a | 0.5599 | 0.6239 | 0.0147 | 0.0064 | 0.0067 | 0.0071 | 0.0067 | 0.53 |
| Co a | 0.9966 | 0.0422 | 0.2590 | 0.0060 | 0.0064 | 0.0086 | 0.0070 | 0.55 |

| T (K) | Mean U of F | Mean U of Mn | Mean U of Co |
| --- | --- | --- | --- |
| 0 | 0.0040 | 0.0014 | 0.0017 |
| 100 | 0.0059 | 0.0025 | 0.0028 |
| 200 | 0.0095 | 0.0043 | 0.0048 |
| 300 | 0.0135 | 0.0062 | 0.0070 |
| 400 | 0.0177 | 0.0082 | 0.0091 |
| 600 | 0.0261 | 0.0121 | 0.0136 |
| 900 | 0.0388 | 0.0181 | 0.0203 |

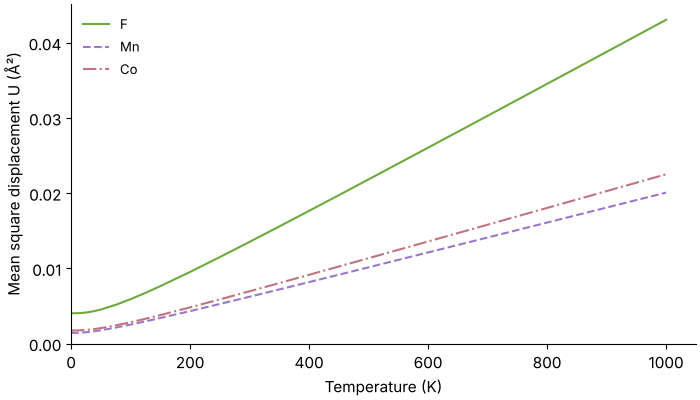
The harmonic mean square displacement along one direction in S91, averaged over directions and over each element's atoms. What remains at 0 K is zero-point motion.

#### The strongest X-ray line, worked through

For 1 1 0, d = 3.6704 Å, so 2θ = 24.23° and sin θ/λ = 0.1362 per Å. Each element's sum is over its atoms in the calculated cell of 34, and holds their phases and thermal factors.

| Element | f (electrons) | Sum, real part | Imaginary part |
| --- | --- | --- | --- |
| F | 7.78 | 2.020 | 2.296 |
| Mn | 21.26 | 2.439 | 3.675 |
| Co | 23.40 | 1.257 | 2.128 |

Adding f times each sum gives |F| = 175.1 electrons. The line's strength is |F|² times the number of equivalent reflections, 2, times the Lorentz and polarisation factor (1 + cos²2θ)/(sin²θ·cos θ) = 42.5. Neutrons have the same form without the factor 1 + cos²2θ.

#### Lines

From 2θ = 3.1° to 70°, 247 distinct reflections reach 1% of the strongest for X-rays or for neutrons. These are the 150 strongest. Reflections that overlap are listed apart.

| h k l | d (Å) | 2θ (°) | Equivalents | X-ray F (electrons) | X-ray strength (strongest = 100) | Neutron F (fm) | Neutron strength (strongest = 100) |
| --- | --- | --- | --- | --- | --- | --- | --- |
| 0 0 1 | 15.2827 | 5.78 | 2 | 7.4 | 3.3 | 2.6 | 2.3 |
| 0 0 2 | 7.6413 | 11.57 | 2 | 16.6 | 4.1 | 4.7 | 2.0 |
| 0 1 1 | 5.2107 | 17.00 | 2 | 39.0 | 10.3 | 0.4 | 0.0 |
| 0 1 −1 | 4.8279 | 18.36 | 2 | 11.9 | 0.8 | 13.4 | 6.4 |
| 1 0 −1 | 4.6848 | 18.93 | 2 | 27.7 | 4.2 | 5.4 | 1.0 |
| 0 1 2 | 4.6305 | 19.15 | 2 | 53.7 | 15.3 | 14.5 | 6.9 |
| 1 0 2 | 4.3826 | 20.25 | 2 | 37.7 | 6.7 | 10.2 | 3.1 |
| 0 1 −2 | 4.1245 | 21.53 | 2 | 34.9 | 5.1 | 5.4 | 0.8 |
| 1 0 −2 | 4.0648 | 21.85 | 2 | 35.5 | 5.1 | 10.0 | 2.6 |
| 0 1 3 | 3.9220 | 22.65 | 2 | 65.6 | 16.2 | 2.9 | 0.2 |
| 0 0 4 | 3.8207 | 23.26 | 2 | 160.6 | 91.6 | 17.9 | 7.3 |
| 1 0 3 | 3.7436 | 23.75 | 2 | 43.4 | 6.4 | 9.9 | 2.1 |
| 1 1 1 | 3.6921 | 24.08 | 2 | 91.8 | 27.8 | 17.3 | 6.3 |
| 1 1 0 | 3.6704 | 24.23 | 2 | 175.1 | 100.0 | 7.1 | 1.1 |
| 1 −1 0 | 3.6448 | 24.40 | 2 | 110.7 | 39.4 | 13.8 | 3.9 |
| −1 1 1 | 3.5661 | 24.95 | 2 | 92.2 | 26.1 | 2.1 | 0.1 |
| 1 −1 1 | 3.5250 | 25.24 | 2 | 96.3 | 27.8 | 2.2 | 0.1 |
| 1 1 −1 | 3.4573 | 25.75 | 2 | 56.8 | 9.3 | 3.7 | 0.3 |
| 1 0 −3 | 3.4494 | 25.81 | 2 | 40.3 | 4.6 | 13.7 | 3.5 |
| −1 1 2 | 3.3230 | 26.81 | 2 | 51.1 | 6.9 | 7.0 | 0.9 |
| 0 1 4 | 3.2979 | 27.02 | 2 | 47.2 | 5.8 | 1.2 | 0.0 |
| 1 −1 2 | 3.2574 | 27.36 | 2 | 92.9 | 21.8 | 4.8 | 0.4 |
| 1 0 4 | 3.1748 | 28.08 | 2 | 45.4 | 4.9 | 3.1 | 0.2 |
| 0 0 5 | 3.0565 | 29.19 | 2 | 90.4 | 18.0 | 1.2 | 0.0 |
| 1 0 −4 | 2.9344 | 30.44 | 2 | 28.3 | 1.6 | 20.9 | 5.9 |
| 1 −1 3 | 2.9289 | 30.50 | 2 | 67.2 | 9.1 | 4.7 | 0.3 |
| 1 1 4 | 2.8615 | 31.23 | 2 | 71.6 | 9.8 | 11.2 | 1.6 |
| 1 1 −3 | 2.7927 | 32.02 | 2 | 17.6 | 0.6 | 30.6 | 11.6 |
| −1 1 4 | 2.6717 | 33.51 | 2 | 113.8 | 21.1 | 25.0 | 7.1 |
| 0 2 1 | 2.6674 | 33.57 | 2 | 93.7 | 14.3 | 23.8 | 6.4 |
| 0 2 0 | 2.6505 | 33.79 | 2 | 58.3 | 5.5 | 7.7 | 0.7 |
| 1 −1 4 | 2.6041 | 34.41 | 2 | 55.9 | 4.8 | 39.3 | 16.7 |
| 0 0 6 | 2.5471 | 35.21 | 2 | 47.9 | 3.4 | 17.4 | 3.1 |
| 1 1 5 | 2.5358 | 35.37 | 2 | 76.0 | 8.4 | 52.1 | 27.8 |
| 2 0 0 | 2.5265 | 35.50 | 2 | 34.3 | 1.7 | 25.6 | 6.7 |
| 2 0 1 | 2.5260 | 35.51 | 2 | 85.8 | 10.6 | 42.7 | 18.6 |
| 1 0 −5 | 2.5255 | 35.52 | 2 | 15.4 | 0.3 | 19.5 | 3.9 |
| 1 1 −4 | 2.4743 | 36.28 | 2 | 76.5 | 8.0 | 40.6 | 16.1 |
| 0 2 −2 | 2.4139 | 37.22 | 2 | 17.9 | 0.4 | 44.7 | 18.7 |
| 1 2 1 | 2.3799 | 37.77 | 2 | 19.2 | 0.5 | 39.8 | 14.4 |
| 1 0 6 | 2.3530 | 38.22 | 2 | 50.2 | 3.1 | 80.4 | 57.5 |
| 1 2 2 | 2.3491 | 38.28 | 2 | 26.2 | 0.8 | 28.1 | 7.0 |
| 2 0 −2 | 2.3424 | 38.40 | 2 | 37.1 | 1.7 | 25.5 | 5.7 |
| 2 0 3 | 2.3408 | 38.43 | 2 | 27.2 | 0.9 | 21.4 | 4.0 |
| −1 2 1 | 2.3384 | 38.47 | 2 | 16.5 | 0.3 | 40.2 | 14.3 |
| 0 2 4 | 2.3152 | 38.87 | 2 | 63.7 | 4.8 | 45.5 | 17.9 |
| 1 −1 5 | 2.3130 | 38.91 | 2 | 50.0 | 2.9 | 23.9 | 4.9 |
| 2 1 1 | 2.3050 | 39.05 | 2 | 29.4 | 1.0 | 34.8 | 10.4 |
| 1 −2 1 | 2.2894 | 39.32 | 2 | 27.9 | 0.9 | 36.0 | 11.0 |
| 2 1 0 | 2.2869 | 39.37 | 2 | 41.7 | 2.0 | 35.4 | 10.6 |
| −1 2 2 | 2.2836 | 39.43 | 2 | 20.7 | 0.5 | 57.4 | 27.8 |
| 1 2 −1 | 2.2767 | 39.55 | 2 | 49.3 | 2.8 | 59.1 | 29.3 |
| 2 −1 0 | 2.2745 | 39.59 | 2 | 6.5 | 0.0 | 21.7 | 3.9 |
| 2 1 2 | 2.2716 | 39.64 | 2 | 48.1 | 2.6 | 37.4 | 11.7 |
| 1 2 3 | 2.2679 | 39.71 | 2 | 12.9 | 0.2 | 41.8 | 14.5 |
| 1 1 6 | 2.2504 | 40.03 | 2 | 22.7 | 0.6 | 20.3 | 3.4 |
| 0 2 −3 | 2.2411 | 40.21 | 2 | 57.6 | 3.6 | 60.7 | 30.0 |
| 2 1 −1 | 2.2208 | 40.59 | 2 | 13.2 | 0.2 | 31.1 | 7.7 |
| 1 0 −6 | 2.2033 | 40.93 | 2 | 51.6 | 2.8 | 58.0 | 26.5 |
| 1 1 −5 | 2.1978 | 41.03 | 2 | 22.6 | 0.5 | 34.3 | 9.2 |
| 1 −2 2 | 2.1948 | 41.09 | 2 | 46.1 | 2.2 | 26.8 | 5.6 |
| 2 0 −3 | 2.1932 | 41.12 | 2 | 58.4 | 3.5 | 45.8 | 16.4 |
| 2 1 3 | 2.1930 | 41.13 | 2 | 29.9 | 0.9 | 53.3 | 22.2 |
| 0 1 −6 | 2.1930 | 41.13 | 2 | 16.5 | 0.3 | 63.4 | 31.4 |
| 2 −1 2 | 2.1924 | 41.14 | 2 | 22.5 | 0.5 | 24.0 | 4.5 |
| 2 0 4 | 2.1913 | 41.16 | 2 | 48.4 | 2.4 | 48.8 | 18.6 |
| −1 2 3 | 2.1863 | 41.26 | 2 | 57.8 | 3.4 | 29.5 | 6.8 |
| 0 0 7 | 2.1832 | 41.32 | 2 | 9.0 | 0.1 | 40.5 | 12.7 |
| −2 1 2 | 2.1677 | 41.63 | 2 | 68.7 | 4.8 | 114.4 | 100.0 |
| 1 2 −2 | 2.1619 | 41.75 | 2 | 64.7 | 4.2 | 71.1 | 38.4 |
| 0 2 5 | 2.1368 | 42.26 | 2 | 44.4 | 1.9 | 101.5 | 76.7 |
| 2 1 −2 | 2.1183 | 42.65 | 2 | 40.5 | 1.6 | 26.2 | 5.0 |
| 2 −1 3 | 2.0931 | 43.19 | 2 | 45.8 | 2.0 | 32.5 | 7.5 |
| 2 1 4 | 2.0822 | 43.42 | 2 | 30.7 | 0.9 | 26.3 | 4.9 |
| 1 −2 3 | 2.0718 | 43.65 | 2 | 70.3 | 4.5 | 55.4 | 21.6 |
| 1 0 7 | 2.0665 | 43.77 | 2 | 63.4 | 3.6 | 57.2 | 22.9 |
| 0 2 −4 | 2.0622 | 43.87 | 2 | 26.0 | 0.6 | 47.9 | 16.0 |
| −1 2 4 | 2.0618 | 43.88 | 2 | 50.1 | 2.3 | 32.2 | 7.2 |
| −2 1 3 | 2.0610 | 43.89 | 2 | 39.7 | 1.4 | 36.2 | 9.1 |
| 2 0 −4 | 2.0324 | 44.54 | 2 | 60.0 | 3.1 | 64.1 | 27.9 |
| 2 0 5 | 2.0305 | 44.59 | 2 | 53.5 | 2.5 | 50.4 | 17.2 |
| 2 1 −3 | 1.9939 | 45.45 | 2 | 57.5 | 2.7 | 24.0 | 3.8 |
| 2 −1 4 | 1.9725 | 45.97 | 2 | 59.7 | 2.9 | 25.3 | 4.1 |
| 2 1 5 | 1.9540 | 46.43 | 2 | 12.9 | 0.1 | 47.5 | 14.3 |
| 1 −2 4 | 1.9357 | 46.90 | 2 | 29.5 | 0.7 | 24.3 | 3.7 |
| −1 2 5 | 1.9252 | 47.17 | 2 | 25.3 | 0.5 | 34.0 | 7.1 |
| 0 0 8 | 1.9103 | 47.56 | 2 | 145.1 | 15.8 | 86.4 | 45.2 |
| 2 0 6 | 1.8718 | 48.60 | 2 | 19.7 | 0.3 | 24.4 | 3.5 |
| 1 2 6 | 1.8716 | 48.61 | 2 | 31.2 | 0.7 | 31.0 | 5.6 |
| 2 2 1 | 1.8541 | 49.10 | 2 | 137.9 | 13.3 | 59.1 | 20.1 |
| 2 2 2 | 1.8461 | 49.32 | 2 | 60.1 | 2.5 | 25.8 | 3.8 |
| 2 −1 5 | 1.8431 | 49.41 | 2 | 49.1 | 1.7 | 25.3 | 3.6 |
| 2 2 0 | 1.8352 | 49.64 | 2 | 90.5 | 5.6 | 12.7 | 0.9 |
| 2 −2 0 | 1.8224 | 50.01 | 2 | 148.1 | 14.7 | 27.1 | 4.1 |
| 2 1 6 | 1.8205 | 50.07 | 2 | 9.1 | 0.1 | 28.3 | 4.5 |
| −2 2 1 | 1.8151 | 50.22 | 2 | 64.2 | 2.7 | 30.1 | 5.0 |
| 0 2 7 | 1.7971 | 50.76 | 2 | 80.5 | 4.2 | 17.8 | 1.7 |
| 2 2 −1 | 1.7917 | 50.92 | 2 | 86.9 | 4.8 | 12.4 | 0.8 |
| −1 2 6 | 1.7876 | 51.05 | 2 | 27.0 | 0.5 | 30.4 | 5.0 |
| 0 3 1 | 1.7805 | 51.27 | 2 | 16.3 | 0.2 | 26.8 | 3.9 |
| 0 3 2 | 1.7700 | 51.59 | 2 | 13.7 | 0.1 | 31.7 | 5.3 |
| 0 3 0 | 1.7670 | 51.69 | 2 | 8.9 | 0.0 | 25.8 | 3.5 |
| 2 2 4 | 1.7563 | 52.03 | 2 | 46.2 | 1.3 | 30.9 | 5.0 |
| 1 2 −5 | 1.7449 | 52.39 | 2 | 85.8 | 4.4 | 57.1 | 16.8 |
| 0 3 3 | 1.7369 | 52.65 | 2 | 53.7 | 1.7 | 40.4 | 8.4 |
| 2 −1 6 | 1.7143 | 53.40 | 2 | 75.4 | 3.3 | 50.1 | 12.5 |
| −1 1 8 | 1.7102 | 53.54 | 2 | 154.4 | 13.7 | 34.6 | 6.0 |
| 0 0 9 | 1.6981 | 53.95 | 2 | 101.4 | 5.8 | 7.8 | 0.3 |
| 2 1 7 | 1.6900 | 54.23 | 2 | 33.3 | 0.6 | 38.4 | 7.2 |
| 1 3 1 | 1.6881 | 54.30 | 2 | 129.1 | 9.2 | 31.3 | 4.8 |
| 2 2 5 | 1.6844 | 54.43 | 2 | 134.4 | 10.0 | 10.7 | 0.6 |
| 1 3 2 | 1.6842 | 54.43 | 2 | 65.0 | 2.3 | 30.0 | 4.4 |
| 1 −1 8 | 1.6744 | 54.78 | 2 | 124.6 | 8.4 | 8.5 | 0.3 |
| 1 3 0 | 1.6716 | 54.88 | 2 | 47.7 | 1.2 | 28.7 | 4.0 |
| −1 3 1 | 1.6706 | 54.91 | 2 | 113.6 | 7.0 | 34.9 | 5.8 |
| 1 −3 0 | 1.6643 | 55.14 | 2 | 109.8 | 6.5 | 36.2 | 6.2 |
| −2 2 4 | 1.6615 | 55.24 | 2 | 92.7 | 4.6 | 31.6 | 4.7 |
| 3 0 −1 | 1.6595 | 55.31 | 2 | 53.8 | 1.5 | 45.6 | 9.8 |
| 0 2 8 | 1.6489 | 55.70 | 2 | 81.5 | 3.5 | 11.3 | 0.6 |
| 1 1 9 | 1.6337 | 56.26 | 2 | 128.1 | 8.4 | 8.1 | 0.3 |
| 2 −2 4 | 1.6287 | 56.45 | 2 | 154.6 | 12.1 | 32.0 | 4.7 |
| 3 1 1 | 1.6192 | 56.81 | 2 | 143.6 | 10.3 | 20.8 | 2.0 |
| 1 3 4 | 1.6191 | 56.82 | 2 | 41.3 | 0.9 | 27.1 | 3.3 |
| 3 0 −2 | 1.6173 | 56.89 | 2 | 4.5 | 0.0 | 53.1 | 12.7 |
| 1 2 −6 | 1.6143 | 57.00 | 2 | 23.2 | 0.3 | 32.5 | 4.8 |
| 2 2 6 | 1.6029 | 57.45 | 2 | 34.8 | 0.6 | 36.9 | 6.1 |
| 3 −1 0 | 1.6020 | 57.48 | 2 | 103.3 | 5.2 | 13.0 | 0.8 |
| 2 −1 7 | 1.5916 | 57.89 | 2 | 21.3 | 0.2 | 26.7 | 3.1 |
| 2 0 8 | 1.5874 | 58.06 | 2 | 81.5 | 3.2 | 19.3 | 1.6 |
| −2 2 5 | 1.5833 | 58.23 | 2 | 97.4 | 4.5 | 7.5 | 0.2 |
| 2 1 8 | 1.5673 | 58.88 | 2 | 23.6 | 0.3 | 30.6 | 4.0 |
| −1 1 9 | 1.5546 | 59.41 | 2 | 84.5 | 3.2 | 46.1 | 9.0 |
| 1 3 −3 | 1.5249 | 60.68 | 2 | 104.8 | 4.7 | 21.1 | 1.8 |
| −1 3 5 | 1.5196 | 60.92 | 2 | 114.6 | 5.6 | 8.1 | 0.3 |
| 3 −1 4 | 1.4992 | 61.84 | 2 | 127.5 | 6.7 | 39.9 | 6.3 |
| 1 0 10 | 1.4971 | 61.93 | 2 | 50.0 | 1.0 | 34.2 | 4.7 |
| 3 1 5 | 1.4963 | 61.97 | 2 | 95.2 | 3.7 | 22.3 | 2.0 |
| 3 1 −3 | 1.4855 | 62.47 | 2 | 118.0 | 5.6 | 35.2 | 4.9 |
| 2 2 −5 | 1.4817 | 62.65 | 2 | 46.9 | 0.9 | 30.2 | 3.6 |
| 1 −3 4 | 1.4785 | 62.80 | 2 | 111.8 | 5.0 | 5.7 | 0.1 |
| 2 0 −8 | 1.4672 | 63.34 | 2 | 124.9 | 6.1 | 6.6 | 0.2 |
| 0 2 −8 | 1.4666 | 63.37 | 2 | 120.4 | 5.7 | 12.6 | 0.6 |
| 0 3 −5 | 1.4542 | 63.97 | 2 | 3.7 | 0.0 | 31.8 | 3.8 |
| 3 −1 5 | 1.4431 | 64.52 | 2 | 87.6 | 2.9 | 29.6 | 3.3 |
| 2 2 8 | 1.4307 | 65.15 | 2 | 35.7 | 0.5 | 32.3 | 3.9 |
| 2 3 −1 | 1.4265 | 65.37 | 2 | 0.9 | 0.0 | 29.4 | 3.2 |
| 3 1 −4 | 1.4249 | 65.45 | 2 | 85.7 | 2.7 | 49.6 | 9.0 |
| 3 0 7 | 1.3896 | 67.33 | 2 | 6.6 | 0.0 | 31.2 | 3.4 |
| 0 2 −9 | 1.3561 | 69.23 | 2 | 34.4 | 0.4 | 43.4 | 6.4 |
| 2 2 9 | 1.3472 | 69.75 | 2 | 122.9 | 4.8 | 36.7 | 4.5 |

### Limits

As a test, six supercells were drawn from the harmonic phonons' own distribution of displacements, with zero-point motion. This is the rms force that the harmonic constants miss in them, as a share of the whole, at the first of 100, 300 and 600 K where it passes 40%. A large share need not shift an element's mean frequency much.

| T (K) | All atoms of S91 | F | Mn | Co |
| --- | --- | --- | --- | --- |
| 600 | 33% | 34% | 30% | 41% |

Texture, absorption, anomalous scattering and diffuse scattering are left out. The neutron pattern is the nuclei's alone, with no magnetic lines. For Co in S91 41% of the rms force isn't harmonic at 600 K, so that element's motion is rough from there. No separate long-range electric term is added to the phonons, so the splitting of longitudinal from transverse optical modes is missing at Γ and rough near it. Fluorescence from Co and Mn would raise the background at this wavelength (copper Kα₁).

## Local structure and the atoms' vibrations of polymorph S91

The phonons here are calculated in the learned interatomic potential that was used for the structure search.

Total scattering and X-ray absorption fine structure see distances between atoms, blurred by vibration. Neighbours tend to move together, so the blur is less than their separate motions would give. For two atoms joined by the unit vector d, the mean square relative displacement is σ² = d·U₁·d + d·U₂·d − 2⟨(d·u₁)(d·u₂)⟩, where U is an atom's own mean square displacement and the last term is summed over all the phonons with their phases.

### Polymorph S91

The phonons are the learned potential's, from a supercell of 408 atoms and a mesh of 12×12×4 wave vectors. Distances are those of its static structure, with no thermal expansion.

#### Near contacts

Each row is a set of contacts that symmetry makes equal, in the first shell of its two elements. Two elements are listed if their shortest distance is within 1.25 times the larger of their nearest-neighbour distances. A shell ends at the widest gap in their distances that begins within 1.35 times the shortest. σ² is in Å². The last column is the share of the two atoms' separate motion at 300 K that their moving together removes.

| Pair | Length (Å) | In the primitive cell | σ² at 20 K | σ² at 100 K | σ² at 200 K | σ² at 300 K | σ² at 450 K | σ² at 600 K | Correlation |
| --- | --- | --- | --- | --- | --- | --- | --- | --- | --- |
| Mn–F | 1.698 | 1 | 0.0016 | 0.0016 | 0.0016 | 0.0017 | 0.0019 | 0.0023 | 88% |
| Mn–F | 1.701 | 1 | 0.0016 | 0.0016 | 0.0016 | 0.0017 | 0.0020 | 0.0023 | 88% |
| Mn–F | 1.703 | 1 | 0.0016 | 0.0016 | 0.0016 | 0.0017 | 0.0020 | 0.0023 | 89% |
| Mn–F | 1.706 | 1 | 0.0016 | 0.0016 | 0.0016 | 0.0017 | 0.0020 | 0.0023 | 91% |
| Mn–F | 1.779 | 1 | 0.0019 | 0.0019 | 0.0020 | 0.0022 | 0.0026 | 0.0031 | 81% |
| Mn–F | 1.794 | 1 | 0.0020 | 0.0020 | 0.0021 | 0.0023 | 0.0028 | 0.0034 | 81% |
| Mn–F | 1.794 | 1 | 0.0020 | 0.0020 | 0.0021 | 0.0023 | 0.0028 | 0.0034 | 82% |
| Mn–F | 1.797 | 1 | 0.0020 | 0.0020 | 0.0021 | 0.0023 | 0.0028 | 0.0034 | 82% |
| Mn–F | 1.798 | 1 | 0.0020 | 0.0020 | 0.0021 | 0.0023 | 0.0028 | 0.0034 | 80% |
| Mn–F | 1.800 | 1 | 0.0021 | 0.0021 | 0.0021 | 0.0024 | 0.0029 | 0.0035 | 82% |
| Mn–F | 1.802 | 1 | 0.0020 | 0.0020 | 0.0021 | 0.0023 | 0.0028 | 0.0034 | 79% |
| Mn–F | 1.802 | 1 | 0.0020 | 0.0020 | 0.0021 | 0.0023 | 0.0028 | 0.0034 | 80% |
| Mn–F | 1.802 | 1 | 0.0020 | 0.0021 | 0.0021 | 0.0024 | 0.0029 | 0.0035 | 81% |
| Mn–F | 1.804 | 1 | 0.0021 | 0.0021 | 0.0022 | 0.0024 | 0.0030 | 0.0036 | 82% |
| Mn–F | 1.805 | 1 | 0.0020 | 0.0021 | 0.0021 | 0.0024 | 0.0029 | 0.0035 | 80% |
| Mn–F | 1.806 | 1 | 0.0021 | 0.0021 | 0.0022 | 0.0024 | 0.0029 | 0.0036 | 80% |
| Mn–F | 1.807 | 1 | 0.0021 | 0.0021 | 0.0022 | 0.0024 | 0.0029 | 0.0035 | 81% |
| Mn–F | 1.807 | 1 | 0.0021 | 0.0021 | 0.0022 | 0.0024 | 0.0029 | 0.0036 | 81% |
| Mn–F | 1.807 | 1 | 0.0021 | 0.0021 | 0.0022 | 0.0024 | 0.0029 | 0.0035 | 79% |
| Mn–F | 1.809 | 1 | 0.0021 | 0.0021 | 0.0022 | 0.0024 | 0.0030 | 0.0036 | 82% |
| Mn–F | 1.810 | 1 | 0.0021 | 0.0021 | 0.0022 | 0.0024 | 0.0029 | 0.0036 | 79% |
| Mn–F | 1.814 | 1 | 0.0021 | 0.0021 | 0.0022 | 0.0025 | 0.0030 | 0.0037 | 81% |
| Mn–F | 1.844 | 1 | 0.0023 | 0.0023 | 0.0024 | 0.0028 | 0.0035 | 0.0043 | 79% |
| Mn–F | 1.849 | 1 | 0.0023 | 0.0023 | 0.0025 | 0.0029 | 0.0036 | 0.0044 | 78% |
| Mn–F | 1.854 | 1 | 0.0022 | 0.0023 | 0.0024 | 0.0028 | 0.0035 | 0.0043 | 80% |
| Mn–F | 1.874 | 1 | 0.0023 | 0.0024 | 0.0026 | 0.0030 | 0.0038 | 0.0048 | 75% |
| Mn–F | 1.884 | 1 | 0.0023 | 0.0024 | 0.0026 | 0.0030 | 0.0039 | 0.0048 | 84% |
| Mn–F | 1.901 | 1 | 0.0024 | 0.0025 | 0.0027 | 0.0032 | 0.0041 | 0.0051 | 80% |
| Mn–F | 1.973 | 1 | 0.0029 | 0.0030 | 0.0035 | 0.0043 | 0.0058 | 0.0073 | 72% |
| Mn–F | 1.975 | 1 | 0.0029 | 0.0030 | 0.0035 | 0.0043 | 0.0058 | 0.0074 | 71% |
| Co–F | 1.971 | 1 | 0.0027 | 0.0029 | 0.0035 | 0.0044 | 0.0059 | 0.0075 | 65% |
| Co–F | 1.981 | 1 | 0.0028 | 0.0030 | 0.0037 | 0.0046 | 0.0062 | 0.0079 | 65% |
| Co–F | 1.990 | 1 | 0.0029 | 0.0031 | 0.0038 | 0.0047 | 0.0064 | 0.0082 | 67% |
| Co–F | 1.992 | 1 | 0.0030 | 0.0031 | 0.0038 | 0.0048 | 0.0065 | 0.0083 | 67% |
| Co–F | 2.003 | 1 | 0.0031 | 0.0032 | 0.0040 | 0.0050 | 0.0068 | 0.0087 | 64% |
| Co–F | 2.004 | 1 | 0.0031 | 0.0033 | 0.0040 | 0.0050 | 0.0069 | 0.0088 | 64% |
| Co–F | 2.012 | 1 | 0.0032 | 0.0034 | 0.0042 | 0.0054 | 0.0074 | 0.0095 | 63% |
| Co–F | 2.014 | 1 | 0.0032 | 0.0034 | 0.0042 | 0.0053 | 0.0073 | 0.0094 | 64% |
| Co–F | 2.018 | 1 | 0.0032 | 0.0034 | 0.0042 | 0.0054 | 0.0074 | 0.0095 | 64% |
| Co–F | 2.018 | 1 | 0.0032 | 0.0035 | 0.0043 | 0.0055 | 0.0076 | 0.0098 | 61% |
| Co–F | 2.018 | 1 | 0.0032 | 0.0034 | 0.0043 | 0.0055 | 0.0075 | 0.0097 | 64% |
| Co–F | 2.018 | 1 | 0.0032 | 0.0034 | 0.0043 | 0.0055 | 0.0076 | 0.0097 | 63% |
| Co–F | 2.019 | 1 | 0.0032 | 0.0034 | 0.0042 | 0.0053 | 0.0073 | 0.0094 | 63% |
| Co–F | 2.021 | 1 | 0.0032 | 0.0035 | 0.0044 | 0.0056 | 0.0077 | 0.0100 | 62% |
| Co–F | 2.028 | 1 | 0.0033 | 0.0036 | 0.0045 | 0.0059 | 0.0081 | 0.0104 | 62% |
| Co–F | 2.030 | 1 | 0.0033 | 0.0036 | 0.0046 | 0.0059 | 0.0082 | 0.0106 | 63% |
| Co–F | 2.038 | 1 | 0.0034 | 0.0037 | 0.0048 | 0.0062 | 0.0086 | 0.0111 | 62% |
| Co–F | 2.038 | 1 | 0.0035 | 0.0037 | 0.0047 | 0.0060 | 0.0083 | 0.0107 | 65% |

Where a shell is narrow, a measurement sees its thermal σ² and the static variance of its lengths added together. By kind, and split at any gap of over 0.2 Å, these are:

| Pair | Contacts in the primitive cell | Mean length (Å) | Static variance (Å²) | Thermal σ² at 20 K (Å²) | At 300 K | Range of lengths (Å) | Range of σ² at 300 K |
| --- | --- | --- | --- | --- | --- | --- | --- |
| Mn–F | 30 | 1.813 | 0.0042 | 0.0021 | 0.0025 | 1.698 to 1.975 | 0.0017 to 0.0043 |
| Co–F | 18 | 2.012 | 0.0003 | 0.0032 | 0.0053 | 1.971 to 2.038 | 0.0044 to 0.0062 |

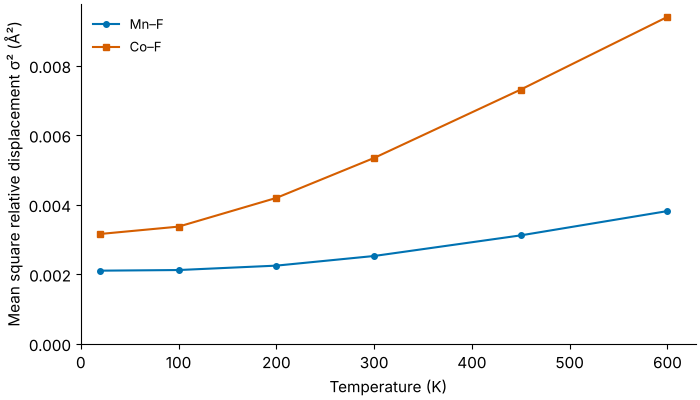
The mean σ² of each kind of near contact in S91. A stiff bond has a small value that rises slowly.

#### Pair distribution

Every pair within 13.5 Å adds a Gaussian of variance σ² at its distance. With ρᵢⱼ(r) the pairs of two elements per Å and per atom, each counted from both of its atoms, ρ the atoms per Å³ and w an element's weight, G(r) = Σ wᵢ·wⱼ·ρᵢⱼ(r)/(⟨w⟩²·r) − 4πr·ρ. Here ρ = 1/11.980. For X-rays w is taken as the atomic number, and for neutrons it is the natural element's scattering length in pymatgen's table. That length is negative for Mn, whose pairs with the other elements give negative peaks. At 300 K, in 1/Å²:

| r (Å) | X-rays | neutrons |
| --- | --- | --- |
| 1.20 | −1.26 | −1.26 |
| 1.30 | −1.36 | −1.36 |
| 1.40 | −1.47 | −1.47 |
| 1.50 | −1.57 | −1.57 |
| 1.60 | −1.58 | −1.77 |
| 1.70 | 0.81 | −4.33 |
| 1.80 | 5.66 | −9.19 |
| 1.90 | 1.99 | −3.63 |
| 2.00 | 2.51 | −0.20 |
| 2.10 | −0.21 | −1.11 |
| 2.20 | −2.12 | −2.15 |
| 2.30 | −2.25 | −1.74 |
| 2.40 | −1.51 | 1.67 |
| 2.50 | −0.02 | 8.15 |
| 2.60 | 0.22 | 9.45 |
| 2.70 | −0.73 | 5.83 |
| 2.80 | −1.26 | 3.88 |
| 2.90 | −1.63 | 2.47 |
| 3.00 | −2.10 | 0.61 |
| 3.10 | −2.44 | −0.84 |
| 3.20 | −2.53 | −1.63 |
| 3.30 | −2.42 | −2.00 |
| 3.40 | −1.92 | −2.16 |
| 3.50 | 0.70 | −1.85 |
| 3.60 | 5.80 | −0.60 |
| 3.70 | 5.71 | −2.36 |
| 3.80 | 1.47 | −3.07 |
| 3.90 | −0.16 | −2.14 |
| 4.00 | −0.61 | −1.07 |
| 4.10 | −0.99 | −0.78 |
| 4.20 | −0.86 | −0.97 |
| 4.30 | 0.05 | −1.08 |
| 4.40 | 0.93 | −1.00 |
| 4.50 | 0.93 | −0.79 |
| 4.60 | 0.05 | −0.41 |
| 4.70 | −0.80 | 0.12 |
| 4.80 | −1.13 | 0.82 |
| 4.90 | −0.65 | 2.19 |
| 5.00 | 0.93 | 4.22 |
| 5.10 | 2.22 | 5.51 |
| 5.20 | 2.63 | 5.22 |
| 5.30 | 2.49 | 3.86 |
| 5.40 | 1.37 | 1.76 |
| 5.50 | 0.32 | −0.84 |
| 5.60 | −0.15 | −2.94 |
| 5.70 | −0.97 | −3.61 |
| 5.80 | −1.80 | −3.46 |
| 5.90 | −2.11 | −2.90 |
| 6.00 | −1.92 | −2.17 |
| 6.10 | −0.97 | −1.49 |
| 6.20 | 0.27 | −0.71 |
| 6.30 | 0.52 | 0.05 |
| 6.40 | −0.13 | 0.09 |
| 6.50 | −0.80 | −0.60 |
| 6.60 | −1.10 | −0.95 |
| 6.70 | −1.16 | −0.57 |
| 6.80 | −0.98 | 0.01 |
| 6.90 | −0.43 | 0.42 |
| 7.00 | −0.27 | 0.78 |
| 7.10 | −0.39 | 1.40 |
| 7.20 | 0.15 | 2.53 |
| 7.30 | 0.78 | 3.33 |
| 7.40 | 0.61 | 2.99 |
| 7.50 | −0.17 | 1.74 |
| 7.60 | −0.55 | 0.56 |
| 7.70 | −0.25 | −0.14 |
| 7.80 | 0.33 | −0.59 |
| 7.90 | 1.17 | −1.17 |
| 8.00 | 2.06 | −1.95 |

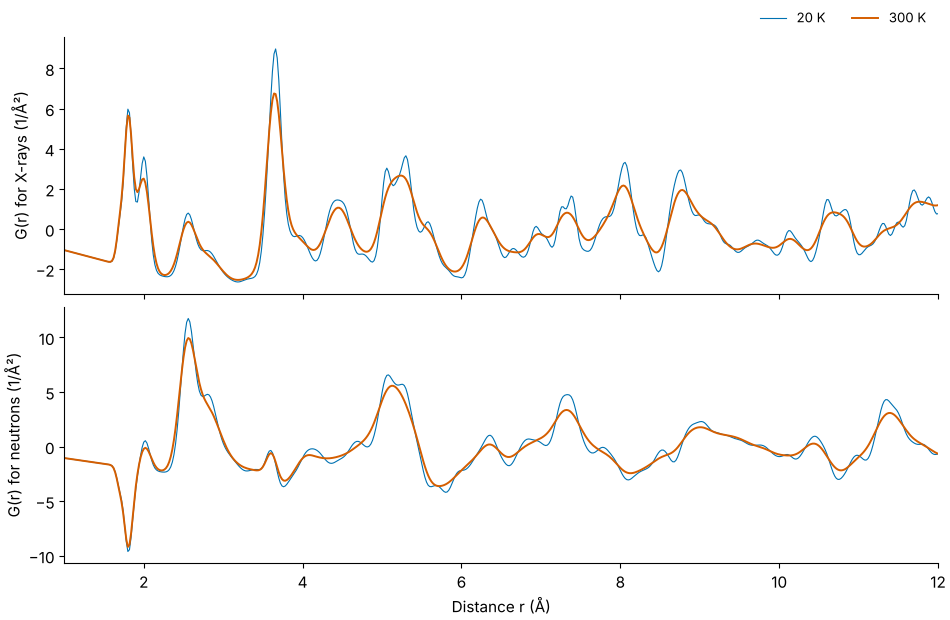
The reduced pair distribution function of S91 at 20 and 300 K, weighted for X-rays and for neutrons. The peaks' widths come from harmonic vibration alone, with no instrument's blur.

#### Kinetic energies and isotopes

An atom's kinetic energy K is half of its share of every mode's energy, and its mean force constant is its mass times its mean square angular frequency. K exceeds the classical 3kT/2 by an amount that, when hot, goes as the force constant over the mass, so among one element's sites the stiffest draws the heavy isotopes most. Modes too soft to count elsewhere are given their classical energy here. For a nominal isotope one unit heavier than the element's mean mass m, whether or not it has one, ln β = (K/kT − 3/2)/(m + 1), to first order in the mass. For the first site below at 300 K that is (47.969/25.852 − 1.5)/(19.00 + 1) = 17.78×10⁻³. Between two phases at equilibrium the difference of their 1000 ln β is the vibrational part of the fractionation, per thousand. In the heaviest elements the nucleus's size matters more.

| Element | Atoms | Nearest neighbour (Å) | K at 20 K (meV) | K at 300 K | K at 600 K | Force constant (N/m) | 1000 ln β at 300 K | At 600 K |
| --- | --- | --- | --- | --- | --- | --- | --- | --- |
| F | 1 | 1.802 | 29.722 | 47.969 | 82.480 | 152 | 17.78 | 4.76 |
| F | 1 | 1.804 | 30.231 | 47.911 | 82.419 | 150 | 17.66 | 4.70 |
| F | 1 | 1.802 | 30.596 | 48.246 | 82.612 | 156 | 18.31 | 4.89 |
| F | 1 | 1.798 | 30.277 | 48.096 | 82.534 | 154 | 18.02 | 4.81 |
| F | 1 | 1.884 | 30.362 | 48.086 | 82.511 | 153 | 18.00 | 4.79 |
| F | 1 | 1.807 | 29.907 | 47.890 | 82.416 | 150 | 17.62 | 4.70 |
| F | 1 | 1.802 | 29.753 | 47.857 | 82.403 | 150 | 17.56 | 4.69 |
| F | 1 | 1.701 | 31.474 | 49.970 | 83.753 | 194 | 21.65 | 5.99 |
| F | 1 | 1.698 | 31.552 | 50.107 | 83.843 | 197 | 21.91 | 6.08 |
| F | 1 | 1.814 | 29.118 | 47.487 | 82.190 | 143 | 16.84 | 4.48 |
| F | 1 | 1.807 | 29.679 | 47.816 | 82.378 | 149 | 17.48 | 4.66 |
| F | 1 | 1.844 | 31.374 | 48.147 | 82.505 | 152 | 18.12 | 4.79 |
| F | 1 | 1.854 | 32.255 | 49.132 | 83.102 | 171 | 20.03 | 5.36 |
| F | 1 | 1.810 | 30.195 | 47.961 | 82.450 | 151 | 17.76 | 4.73 |
| F | 1 | 1.805 | 30.522 | 48.154 | 82.557 | 154 | 18.14 | 4.84 |
| F | 1 | 1.849 | 31.176 | 48.068 | 82.462 | 151 | 17.97 | 4.74 |
| F | 1 | 1.806 | 30.295 | 47.923 | 82.426 | 150 | 17.69 | 4.71 |
| F | 1 | 1.794 | 31.008 | 48.460 | 82.732 | 160 | 18.73 | 5.01 |
| F | 1 | 1.800 | 30.507 | 48.093 | 82.526 | 153 | 18.02 | 4.81 |
| F | 1 | 1.794 | 30.959 | 48.545 | 82.792 | 162 | 18.89 | 5.06 |
| F | 1 | 1.797 | 30.551 | 48.360 | 82.690 | 159 | 18.53 | 4.97 |
| F | 1 | 1.706 | 33.304 | 50.669 | 84.127 | 206 | 23.00 | 6.35 |
| F | 1 | 1.703 | 32.958 | 50.596 | 84.097 | 205 | 22.86 | 6.33 |
| F | 1 | 1.779 | 31.438 | 49.088 | 83.125 | 173 | 19.94 | 5.39 |
| F | 1 | 1.809 | 29.599 | 47.688 | 82.302 | 146 | 17.23 | 4.59 |
| F | 1 | 1.807 | 30.383 | 48.091 | 82.525 | 153 | 18.01 | 4.81 |
| Mn | 1 | 1.779 | 36.618 | 52.014 | 84.735 | 645 | 9.15 | 2.48 |
| Mn | 1 | 1.698 | 35.064 | 51.641 | 84.632 | 640 | 8.89 | 2.45 |
| Mn | 1 | 1.701 | 35.068 | 51.625 | 84.618 | 638 | 8.88 | 2.44 |
| Mn | 1 | 1.802 | 36.428 | 51.942 | 84.688 | 640 | 9.10 | 2.47 |
| Mn | 1 | 1.794 | 36.245 | 51.832 | 84.629 | 635 | 9.03 | 2.45 |
| Co | 1 | 2.014 | 19.391 | 42.510 | 79.470 | 180 | 2.41 | 0.62 |
| Co | 1 | 1.990 | 20.423 | 42.919 | 79.685 | 201 | 2.67 | 0.69 |
| Co | 1 | 1.971 | 20.025 | 42.772 | 79.609 | 194 | 2.58 | 0.66 |

### Limits

As a test, six supercells were drawn from the harmonic phonons' own distribution of displacements, with zero-point motion. This is the rms force that the harmonic constants miss in them, as a share of the whole, at the first of 100, 300 and 600 K where it passes 40%. A large share need not shift an element's mean frequency much.

| T (K) | All atoms of S91 | F | Mn | Co |
| --- | --- | --- | --- | --- |
| 600 | 33% | 34% | 30% | 41% |

The motion is harmonic, so the peaks are symmetric. These values have no error bar of their own. The potential has no spins, so magnetic order, its heat capacity and its coupling to the lattice are left out. For Co in S91 41% of the rms force isn't harmonic at 600 K, so that element's motion is rough from there. No separate long-range electric term is added to the phonons, so the splitting of longitudinal from transverse optical modes is missing at Γ and rough near it.

## Thermoelectric transport in Mn5Co3F26 (S91)

The bands are VASP's, in r²SCAN, with a Hubbard U where the polymorph has one.

The values are those of state S85, which stands for the polymorph. The bands, and any rates of scattering, are those of the calculation of the carriers.

### From the bands alone

The Seebeck coefficient S is the mean entropy that a carrier takes with it, over its charge. It depends on how the time between collisions changes with energy, and not on its size, so with few carriers, all of one kind, the bands nearly settle it. Rigid bands are filled to each doping. Two simple models show how much it hangs on the scattering: one time for all carriers, and a rate in proportion to the density of states, as sound waves give. σ/τ is the conductivity for each second of that one time. A mean S is tr(σS)/tr σ, in which each direction counts by its conductivity, so off-diagonal terms can put it outside the three entries shown. The second model's rate can turn the sign of S, which is that model's doing and no prediction. Where heat excites about as many carriers as the doping gives, electrons and holes cancel in S, which then hangs on the gap and on the ratio of their times.

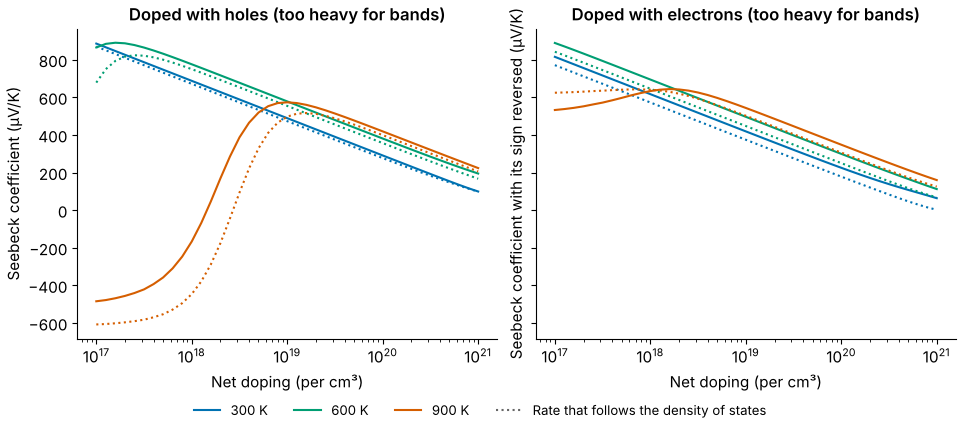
The Seebeck coefficient of Mn5Co3F26 (S91) from its bands alone, for grains side by side. Solid lines give every carrier the same time between collisions, and dotted ones a rate of scattering in proportion to the density of states. Where the carriers are too heavy for bands, the values are only formal.

With holes, which are too heavy for band transport, so that these are formal values, BoltzTraP2's sums give the following, with S in μV/K:

| T (K) | Net doping per cm³ | Fermi level into the band (eV) | S xx | S yy | S zz | Mean S | Mean S in the second model | σ/τ (S/(m s)) |
| --- | --- | --- | --- | --- | --- | --- | --- | --- |
| 300 | 10¹⁷ | −0.227 | +894 | +887 | +1063 | +885 | +869 | 7.05×10¹³ |
| 300 | 3×10¹⁷ | −0.199 | +800 | +793 | +969 | +791 | +775 | 2.12×10¹⁴ |
| 300 | 10¹⁸ | −0.168 | +696 | +689 | +865 | +687 | +671 | 7.05×10¹⁴ |
| 300 | 3×10¹⁸ | −0.139 | +601 | +594 | +771 | +593 | +577 | 2.11×10¹⁵ |
| 300 | 10¹⁹ | −0.108 | +498 | +491 | +667 | +489 | +473 | 7.03×10¹⁵ |
| 300 | 3×10¹⁹ | −0.079 | +403 | +396 | +574 | +394 | +379 | 2.09×10¹⁶ |
| 300 | 10²⁰ | −0.047 | +300 | +293 | +474 | +291 | +277 | 6.76×10¹⁶ |
| 300 | 3×10²⁰ | −0.016 | +208 | +200 | +390 | +197 | +187 | 1.87×10¹⁷ |
| 300 | 10²¹ | +0.028 | +115 | +107 | +308 | +99 | +98 | 4.72×10¹⁷ |
| 600 | 10¹⁷ | −0.496 | +867 | +894 | −1124 | +865 | +678 | 4.97×10¹³ |
| 600 | 3×10¹⁷ | −0.440 | +881 | +872 | −254 | +868 | +822 | 1.42×10¹⁴ |
| 600 | 10¹⁸ | −0.377 | +789 | +777 | +679 | +775 | +749 | 4.69×10¹⁴ |
| 600 | 3×10¹⁸ | −0.321 | +695 | +683 | +759 | +682 | +657 | 1.41×10¹⁵ |
| 600 | 10¹⁹ | −0.258 | +592 | +579 | +664 | +578 | +554 | 4.68×10¹⁵ |
| 600 | 3×10¹⁹ | −0.201 | +497 | +485 | +569 | +484 | +459 | 1.40×10¹⁶ |
| 600 | 10²⁰ | −0.138 | +394 | +382 | +464 | +381 | +356 | 4.62×10¹⁶ |
| 600 | 3×10²⁰ | −0.078 | +302 | +289 | +366 | +289 | +264 | 1.35×10¹⁷ |
| 600 | 10²¹ | −0.004 | +206 | +193 | +249 | +195 | +167 | 4.13×10¹⁷ |
| 900 | 10¹⁷ | −0.621 | −481 | −396 | −797 | −484 | −608 | 1.71×10¹⁵ |
| 900 | 3×10¹⁷ | −0.611 | −423 | −324 | −808 | −426 | −584 | 1.57×10¹⁵ |
| 900 | 10¹⁸ | −0.577 | −165 | −36 | −842 | −167 | −446 | 1.34×10¹⁵ |
| 900 | 3×10¹⁸ | −0.513 | +370 | +445 | −889 | +365 | +62 | 1.59×10¹⁵ |
| 900 | 10¹⁹ | −0.423 | +583 | +582 | −751 | +573 | +497 | 4.05×10¹⁵ |
| 900 | 3×10¹⁹ | −0.338 | +527 | +516 | −60 | +518 | +491 | 1.18×10¹⁶ |
| 900 | 10²⁰ | −0.244 | +428 | +416 | +359 | +419 | +399 | 3.90×10¹⁶ |
| 900 | 3×10²⁰ | −0.156 | +334 | +322 | +332 | +325 | +306 | 1.15×10¹⁷ |
| 900 | 10²¹ | −0.052 | +232 | +220 | +227 | +224 | +206 | 3.69×10¹⁷ |

With four different tenths of the k-points left out of the fit, the mean S at 300 K and 10¹⁹ holes per cm³ is +488.8, +488.8, +488.9 and +488.8.

With electrons, which are too heavy for band transport, so that these are formal values, BoltzTraP2's sums give the following, with S in μV/K:

| T (K) | Net doping per cm³ | Fermi level into the band (eV) | S xx | S yy | S zz | Mean S | Mean S in the second model | σ/τ (S/(m s)) |
| --- | --- | --- | --- | --- | --- | --- | --- | --- |
| 300 | 10¹⁷ | −0.188 | −805 | −806 | −912 | −815 | −771 | 4.18×10¹⁴ |
| 300 | 3×10¹⁷ | −0.160 | −711 | −711 | −818 | −720 | −676 | 1.25×10¹⁵ |
| 300 | 10¹⁸ | −0.129 | −607 | −607 | −714 | −617 | −572 | 4.18×10¹⁵ |
| 300 | 3×10¹⁸ | −0.100 | −512 | −513 | −619 | −522 | −478 | 1.25×10¹⁶ |
| 300 | 10¹⁹ | −0.068 | −409 | −409 | −515 | −419 | −374 | 4.16×10¹⁶ |
| 300 | 3×10¹⁹ | −0.039 | −315 | −316 | −420 | −325 | −280 | 1.24×10¹⁷ |
| 300 | 10²⁰ | −0.003 | −215 | −216 | −311 | −225 | −178 | 4.03×10¹⁷ |
| 300 | 3×10²⁰ | +0.039 | −131 | −133 | −203 | −142 | −87 | 1.13×10¹⁸ |
| 300 | 10²¹ | +0.100 | −57 | −63 | −77 | −64 | −2 | 2.85×10¹⁸ |
| 600 | 10¹⁷ | −0.435 | −880 | −881 | −934 | −889 | −842 | 2.84×10¹⁴ |
| 600 | 3×10¹⁷ | −0.379 | −788 | −791 | −841 | −798 | −749 | 8.44×10¹⁴ |
| 600 | 10¹⁸ | −0.316 | −685 | −688 | −737 | −694 | −645 | 2.81×10¹⁵ |
| 600 | 3×10¹⁸ | −0.259 | −591 | −594 | −642 | −600 | −551 | 8.42×10¹⁵ |
| 600 | 10¹⁹ | −0.197 | −487 | −490 | −539 | −496 | −447 | 2.80×10¹⁶ |
| 600 | 3×10¹⁹ | −0.139 | −393 | −396 | −444 | −402 | −353 | 8.35×10¹⁶ |
| 600 | 10²⁰ | −0.075 | −290 | −293 | −338 | −299 | −250 | 2.72×10¹⁷ |
| 600 | 3×10²⁰ | −0.011 | −199 | −202 | −241 | −207 | −158 | 7.62×10¹⁷ |
| 600 | 10²¹ | +0.072 | −105 | −109 | −133 | −112 | −68 | 2.02×10¹⁸ |
| 900 | 10¹⁷ | −0.546 | −528 | −457 | −786 | −532 | −624 | 1.87×10¹⁵ |
| 900 | 3×10¹⁷ | −0.535 | −565 | −506 | −774 | −569 | −634 | 2.07×10¹⁵ |
| 900 | 10¹⁸ | −0.501 | −628 | −600 | −738 | −633 | −640 | 2.98×10¹⁵ |
| 900 | 3×10¹⁸ | −0.437 | −622 | −618 | −667 | −628 | −595 | 6.54×10¹⁵ |
| 900 | 10¹⁹ | −0.347 | −537 | −539 | −567 | −543 | −502 | 2.05×10¹⁶ |
| 900 | 3×10¹⁹ | −0.262 | −445 | −447 | −473 | −451 | −408 | 6.09×10¹⁶ |
| 900 | 10²⁰ | −0.167 | −342 | −345 | −369 | −348 | −306 | 1.99×10¹⁷ |
| 900 | 3×10²⁰ | −0.076 | −250 | −253 | −274 | −255 | −215 | 5.71×10¹⁷ |
| 900 | 10²¹ | +0.035 | −156 | −158 | −170 | −160 | −125 | 1.63×10¹⁸ |

With four different tenths of the k-points left out of the fit, the mean S at 300 K and 10¹⁹ electrons per cm³ is −418.3, −418.1, −418.6 and −417.8.

### Limits

The error bar on a Seebeck coefficient from the bands alone is its largest change when a tenth of the k-points is left out of the fit. That covers the sampling alone, and not the functional or the model. U − J is 2.7 eV on Mn d, as fixed by matching half of HSE06's gap in this compound; 3.3 eV on Co d, as fixed by matching HSE06's moment in this compound. The moments were started parallel, which needn't be the lowest order, and the cell ended with 24.0 μB. That state is kept at every temperature. That parts the two spins' edges by 1011 meV for holes and over 1.2 eV for electrons. Once heat disorders the moments both spins would count alike, which can double a band's effective density of states and add up to (k/e) ln 2 to the size of its Seebeck coefficient. Any open shell's filling is the one in which the run settled, and wasn't compared with others. No power factor is given. Moments that heat has disordered would scatter the carriers and change their bands, which this calculation leaves out. The holes are so heavy that they may hop, and the Seebeck coefficient of a band then doesn't apply. The electrons are so heavy that they may hop, and the Seebeck coefficient of a band then doesn't apply. The bands are taken as rigid, and as they are at 0 K. Whether the crystal can be doped so far, or survives these temperatures, isn't decided here.

Further known sources of error: the choice of spin order or orbital filling.
